# Simulated properties of Na2Cu4TeCl8, polymorph S5

The nominal charges in Na2Cu4TeCl8 are Na +1, Cu +2, Te -2 and Cl -1. A structure search gave the polymorphs and their orderings their names. “The learned potential” is the interatomic potential of that search. Our DFT code, like VASP, is a plane-wave DFT code. These logs supplement a report on the compound, whose other calculations supply the inputs that aren't derived here.

S5, an ordered state, as relaxed in r²SCAN+rVV10 with no U, in fractional coordinates:
P1; a 6.797, b 7.113, c 13.710, α 91.3, β 91.3, γ 92.9
Na 0.741 0.753 0.742
Na 0.258 0.241 0.239
Na 0.232 0.653 0.003
Na 0.754 0.332 0.500
Cu 0.361 0.669 0.417
Cu 0.264 0.613 0.599
Cu 0.742 0.365 0.100
Cu 0.643 0.319 0.921
Cu 0.128 0.932 0.470
Cu 0.963 0.150 0.982
Cu 0.200 0.371 0.762
Cu 0.814 0.638 0.273
Te 0.734 0.944 0.212
Te 0.245 0.044 0.713
Cl 0.416 0.924 0.310
Cl 0.988 0.514 0.655
Cl 0.015 0.489 0.161
Cl 0.573 0.059 0.817
Cl 0.561 0.667 0.558
Cl 0.441 0.300 0.055
Cl 0.025 0.637 0.412
Cl 0.372 0.141 0.539
Cl 0.967 0.408 0.897
Cl 0.594 0.806 0.054
Cl 0.065 0.983 0.106
Cl 0.055 0.907 0.862
Cl 0.913 0.011 0.612
Cl 0.956 0.128 0.362
Cl 0.454 0.546 0.835
Cl 0.552 0.452 0.328
Na has 6 or 7 Cl at 2.69–3.06 Å; Cu has 2 to 4 Te/Cl at 2.13–2.53 Å; Te–Cl contacts of 2.50–2.78 Å.
By those neighbours, the Na polyhedra share corners and edges with one another and form a three-dimensional network; the Cu polyhedra share corners with one another and form sheets. All the bonds between cations and anions together form a three-dimensional network.

A calculation below may use another cell or other axes, or relax the structure again.

## Magnetism of Na2Cu4TeCl8, polymorph S5

These runs look for the magnetic ground state. They fix a Hubbard U, try several fillings of the open shells, and go on to compare spin orders where there are any to compare.

Starting structure, polymorph S5, as r²SCAN+rVV10 relaxed it
atoms  volume (Å³ an atom)
30     22.053

Our DFT code, linear response in r²SCAN+U, polymorph S5, in a first state, with U in = Cu 4.0 eV, cell repeated 1×1×1
Crystal: 30 atoms, lattice volume = 661.592 Å³
Cu (atom 20 and its equivalents): n₀ = 9.8999, χ₀ = -0.0266 eV⁻¹, χ = -0.0186 eV⁻¹, U = 16.069 eV
Cu (atom 21 and its equivalents): n₀ = 9.8638, χ₀ = -0.0328 eV⁻¹, χ = -0.0243 eV⁻¹, U = 10.659 eV
Cu (atom 22 and its equivalents): n₀ = 9.8613, χ₀ = -0.0356 eV⁻¹, χ = -0.0257 eV⁻¹, U = 10.616 eV
Cu (atom 23 and its equivalents): n₀ = 9.8887, χ₀ = -0.0312 eV⁻¹, χ = -0.0212 eV⁻¹, U = 15.089 eV
Cu (atom 24 and its equivalents): n₀ = 9.8994, χ₀ = -0.0314 eV⁻¹, χ = -0.0218 eV⁻¹, U = 13.895 eV
Cu (atom 25 and its equivalents): n₀ = 9.8817, χ₀ = -0.0329 eV⁻¹, χ = -0.0235 eV⁻¹, U = 12.068 eV
Cu (atom 26 and its equivalents): n₀ = 9.8781, χ₀ = -0.0370 eV⁻¹, χ = -0.0247 eV⁻¹, U = 13.474 eV
Cu (atom 27 and its equivalents): n₀ = 9.8785, χ₀ = -0.0375 eV⁻¹, χ = -0.0248 eV⁻¹, U = 13.555 eV

Mean energy of the shell's filled levels (eV), polymorph S5, and the U at which r²SCAN+U meets HSE06: U in + (HSE06 − at U in) / (at U in + 1 − at U in)
element  measured from                       HSE06  at U in  at U in + 1  U (eV)
Cu       the mean of the filled Cl p levels  1.694  0.922    0.515        2.1

U by element, polymorph S5. The U used comes from the state before the last search, as the mean over that element's sites, and the last column is how far it moves when recalculated in that search's lowest state
element  U used (eV)  from              change (eV)
Cu       2.1          matched to HSE06  no usable value

Occupation-matrix control in r²SCAN+U, polymorph S5, Cu with 10 electrons: 1 of 1 starts converged (the shell has 1 high-spin filling), and the lowest 1 are listed
start                                     above lowest (eV an ion)  gap (eV)  moments (μB)
↑ z2 xz yz x2-y2 xy, ↓ z2 xz yz x2-y2 xy  0.0000                    1.79      Cu |m| 0.00 to 0.00

Our DFT code, U-ramping in r²SCAN+U, polymorph S5 (some columns)
ramp step   1: up U = 0.0000 eV  F+E_penalty+E_count = -90359.05319316 eV  (n_scf = 21, accepted)
ramp step   2: up U = 0.2500 eV  F+E_penalty+E_count = -90358.88605369 eV  (n_scf = 12, accepted)
ramp step   3: up U = 0.5000 eV  F+E_penalty+E_count = -90358.72300756 eV  (n_scf = 12, accepted)
ramp step   4: up U = 1.0000 eV  F+E_penalty+E_count = -90358.40874179 eV  (n_scf = 13, accepted)
ramp step   5: up U = 1.5000 eV  F+E_penalty+E_count = -90358.10950382 eV  (n_scf = 14, accepted)
ramp step   6: up U = 2.1000 eV  F+E_penalty+E_count = -90357.76904039 eV  (n_scf = 13, accepted)

The routes to the ground state at that U, polymorph S5. Each is named for its start, which the run is free to leave. The fillings tried have the nominal charge's count of electrons, or one within an electron of it. Where none of them beat the state that the search began with, an element's lowest filling is that state's
route                          E (eV)        gap (eV)  moments (μB)
lowest of all                  -90357.76904  1.792     Cu -0.00,-0.00,-0.00,-0.00,-0.00,-0.00,+0.00,+0.00
each element's lowest filling  -90357.76904  1.792     Cu +0.00,+0.00,+0.00,+0.00,+0.00,+0.00,+0.00,+0.00
Our code's search              -90357.76904  1.792     Cu +0.00,+0.00,+0.00,+0.00,+0.00,+0.00,+0.00,+0.00
U-ramping                      -90357.76904  1.792     Cu -0.00,-0.00,-0.00,+0.00,-0.00,+0.00,-0.00,-0.00

### Limits

An order is the lowest only among the collinear ones that were tried, and on the one state of the open shells that they started from. Any temperature is for classical spins with fitted couplings. For an open f shell that isn't half filled, those leave out the shell's large anisotropy, and the temperature is no prediction.

## Charges and bonding of Na2Cu4TeCl8 in polymorph S5

It is one ordered structure, in space group P1.

Bader's analysis divides space at the surfaces across which the electron density has no gradient, so that each nucleus has a basin. The basins were found in the density of all electrons, rebuilt from the projector-augmented waves, with the weights of Yu and Trinkle in critic2. The smooth valence density was then added up in them, since a grid can't resolve the cusps at the nuclei.

The cell has 30 atoms, and these vectors in Å, which fix the axes x, y and z and all fractional coordinates: a₁ = (6.7961, 0.0966, -0.0172); a₂ = (-0.4546, 7.0982, 0.0507); a₃ = (-0.2724, -0.4387, 13.6999). The density is that of r²SCAN+rVV10 in VASP at 600 eV, on a 4×3×2 mesh of k-points, and is tabulated on a grid of 120×120×240 points.

```
       N       E                     dE             d eps       ncg     rms          rms(c)
DAV:   1    -0.270960709191E+03   -0.27096E+03   -0.15949E+01  6120   0.276E+01    0.128E+01
DAV:   2    -0.269741471330E+03    0.12192E+01   -0.13847E+01  4536   0.472E+01    0.902E+00
DAV:   3    -0.269569764746E+03    0.17171E+00   -0.28761E+00  6048   0.138E+01    0.315E+00
DAV:   4    -0.269596167126E+03   -0.26402E-01   -0.38236E-01  6176   0.620E+00    0.222E+00
DAV:   5    -0.269587877379E+03    0.82897E-02   -0.11541E-01  5864   0.400E+00    0.570E-01
DAV:   6    -0.269592303923E+03   -0.44265E-02   -0.52502E-02  6592   0.108E+00    0.342E-01
DAV:   7    -0.269592168947E+03    0.13498E-03   -0.34697E-03  5448   0.722E-01    0.285E-01
DAV:   8    -0.269592085298E+03    0.83649E-04   -0.87228E-04  6368   0.288E-01    0.200E-01
DAV:   9    -0.269591944944E+03    0.14035E-03   -0.71784E-04  6128   0.318E-01    0.435E-02
DAV:  10    -0.269591947548E+03   -0.26040E-05   -0.19024E-04  5352   0.894E-02    0.388E-02
DAV:  11    -0.269591938663E+03    0.88850E-05   -0.21067E-05  3032   0.591E-02
   1 F= -.26959194E+03 E0= -.26959194E+03  d E =-.923525E-18
```

This is critic2's table, with the atoms in order of atomic number. Volumes are in bohr³, each of 0.14818 Å³. The last column has the valence electrons in each basin, and the columns cp, ncp and mult, which label the sites, aren't used. Nor are Pop and Lap, the sums of the whole density and its Laplacian, which the cusps spoil.

```
* Integrated atomic properties
# Integrable properties 1 to 4
# Id   cp   ncp   Name  Z   mult     Volume            Pop             Lap          electrons
  1    1    1      Na   11  --   6.25826189E+01  1.01566523E+01  3.39575579E-02  6.12084587E+00
  2    2    2      Na   11  --   6.18767520E+01  1.01541184E+01 -7.46496445E-03  6.12311484E+00
  3    3    3      Na   11  --   6.55471409E+01  1.00552873E+01  1.28705394E-02  6.11000157E+00
  4    4    4      Na   11  --   6.71287147E+01  1.01089728E+01  2.06553949E-02  6.10706933E+00
  5    5    5      Cl   17  --   1.92787068E+02  1.75742262E+01  4.71863886E-02  7.58110343E+00
  6    6    6      Cl   17  --   1.88763543E+02  1.73461142E+01  1.14489303E-01  7.64285587E+00
  7    7    7      Cl   17  --   1.90671559E+02  1.74812079E+01  3.35880426E-02  7.65362378E+00
  8    8    8      Cl   17  --   1.99070919E+02  1.82905450E+01  1.87274709E-01  7.59450913E+00
  9    9    9      Cl   17  --   1.91051312E+02  1.77394673E+01 -2.23870390E-02  7.62804884E+00
  10   10   10     Cl   17  --   1.89471830E+02  1.91892163E+01  8.29916534E-02  7.62692887E+00
  11   11   11     Cl   17  --   1.73993031E+02  1.76213565E+01  1.56627567E-02  7.62291020E+00
  12   12   12     Cl   17  --   2.05865474E+02  1.75052129E+01 -2.17597057E-01  7.58935444E+00
  13   13   13     Cl   17  --   1.76560995E+02  1.83664400E+01 -7.25783426E-01  7.62245165E+00
  14   14   14     Cl   17  --   2.15536836E+02  1.75373080E+01 -3.00942211E-01  7.57617762E+00
  15   15   15     Cl   17  --   1.84543218E+02  1.77701352E+01 -4.14844383E-02  7.60081297E+00
  16   16   16     Cl   17  --   1.99082126E+02  1.77653986E+01  1.10859381E-01  7.61596146E+00
  17   17   17     Cl   17  --   1.96444085E+02  1.73411785E+01 -2.89985218E-02  7.61687468E+00
  18   18   18     Cl   17  --   2.01307254E+02  1.76226647E+01 -1.56519871E-02  7.66722376E+00
  19   19   19     Cl   17  --   1.99616740E+02  1.73030747E+01 -6.12140486E-02  7.70203087E+00
  20   20   20     Cl   17  --   1.98852603E+02  1.78812986E+01 -7.62717555E-02  7.71120407E+00
  21   21   21     Cu   29  --   9.21988398E+01  2.82244236E+01 -1.09466512E-01  1.03813344E+01
  22   22   22     Cu   29  --   1.06407332E+02  2.73716664E+01  4.60988455E-02  1.04667559E+01
  23   23   23     Cu   29  --   1.02490823E+02  3.28440862E+01  1.72583042E-01  1.04753654E+01
  24   24   24     Cu   29  --   8.88211344E+01  3.02746735E+01  5.15081248E-01  1.03724130E+01
  25   25   25     Cu   29  --   8.63312166E+01  2.76200567E+01  7.67386115E-02  1.03555225E+01
  26   26   26     Cu   29  --   9.82768116E+01  2.80294112E+01  8.88811910E-02  1.04080505E+01
  27   27   27     Cu   29  --   9.90692243E+01  2.78269886E+01  4.25672551E-02  1.04795878E+01
  28   28   28     Cu   29  --   9.80123428E+01  2.71948262E+01 -3.63833286E-03  1.04664494E+01
  29   29   29     Te   52  --   1.66516486E+02  5.07983869E+01 -7.32193124E-03  5.05152740E+00
  30   30   30     Te   52  --   1.65765636E+02  4.94173309E+01  1.67363053E-02  5.02989100E+00
------------------------------------------------------------------------------------------------
  Sum                            4.46464367E+03  6.54411726E+02 -2.61544050E-11  2.40000001E+02
```

critic2 took 21.0 s, reading the grids included, with 16 threads (Intel(R) Xeon(R) Processor).

The basins hold 240.000 of the cell's 240 valence electrons, and fill 661.59 of its 661.59 Å³. An atom's charge is the valence count that the calculation gives it, less the electrons N in its basin. Its radius is that of a sphere of the basin's volume.

| Site | Atoms | Fractional position | Valence | N | Charge (e) | Volume (Å³) | Radius (Å) |
| --- | --- | --- | --- | --- | --- | --- | --- |
| Na1 | 1 | 0.741 0.753 0.742 | 7 | 6.121 | +0.879 | 9.27 | 1.30 |
| Na2 | 1 | 0.258 0.241 0.239 | 7 | 6.123 | +0.877 | 9.17 | 1.30 |
| Na3 | 1 | 0.232 0.653 0.003 | 7 | 6.110 | +0.890 | 9.71 | 1.32 |
| Na4 | 1 | 0.754 0.332 0.500 | 7 | 6.107 | +0.893 | 9.95 | 1.33 |
| Cu1 | 1 | 0.361 0.669 0.417 | 11 | 10.381 | +0.619 | 13.66 | 1.48 |
| Cu2 | 1 | 0.264 0.613 0.599 | 11 | 10.467 | +0.533 | 15.77 | 1.56 |
| Cu3 | 1 | 0.742 0.365 0.100 | 11 | 10.475 | +0.525 | 15.19 | 1.54 |
| Cu4 | 1 | 0.643 0.319 0.921 | 11 | 10.372 | +0.628 | 13.16 | 1.46 |
| Cu5 | 1 | 0.128 0.932 0.470 | 11 | 10.355 | +0.645 | 12.79 | 1.45 |
| Cu6 | 1 | 0.963 0.150 0.982 | 11 | 10.408 | +0.592 | 14.56 | 1.51 |
| Cu7 | 1 | 0.200 0.371 0.762 | 11 | 10.480 | +0.520 | 14.68 | 1.52 |
| Cu8 | 1 | 0.814 0.638 0.273 | 11 | 10.466 | +0.534 | 14.52 | 1.51 |
| Te1 | 1 | 0.734 0.944 0.212 | 6 | 5.051 | +0.949 | 24.68 | 1.81 |
| Te2 | 1 | 0.245 0.044 0.713 | 6 | 5.030 | +0.970 | 24.56 | 1.80 |
| Cl1 | 1 | 0.416 0.924 0.310 | 7 | 7.581 | -0.581 | 28.57 | 1.90 |
| Cl2 | 1 | 0.988 0.514 0.655 | 7 | 7.643 | -0.643 | 27.97 | 1.88 |
| Cl3 | 1 | 0.015 0.489 0.161 | 7 | 7.654 | -0.654 | 28.25 | 1.89 |
| Cl4 | 1 | 0.573 0.059 0.817 | 7 | 7.595 | -0.595 | 29.50 | 1.92 |
| Cl5 | 1 | 0.561 0.667 0.558 | 7 | 7.628 | -0.628 | 28.31 | 1.89 |
| Cl6 | 1 | 0.441 0.300 0.055 | 7 | 7.627 | -0.627 | 28.08 | 1.89 |
| Cl7 | 1 | 0.025 0.637 0.412 | 7 | 7.623 | -0.623 | 25.78 | 1.83 |
| Cl8 | 1 | 0.372 0.141 0.539 | 7 | 7.589 | -0.589 | 30.51 | 1.94 |
| Cl9 | 1 | 0.967 0.408 0.897 | 7 | 7.622 | -0.622 | 26.16 | 1.84 |
| Cl10 | 1 | 0.594 0.806 0.054 | 7 | 7.576 | -0.576 | 31.94 | 1.97 |
| Cl11 | 1 | 0.065 0.983 0.106 | 7 | 7.601 | -0.601 | 27.35 | 1.87 |
| Cl12 | 1 | 0.055 0.907 0.862 | 7 | 7.616 | -0.616 | 29.50 | 1.92 |
| Cl13 | 1 | 0.913 0.011 0.612 | 7 | 7.617 | -0.617 | 29.11 | 1.91 |
| Cl14 | 1 | 0.956 0.128 0.362 | 7 | 7.667 | -0.667 | 29.83 | 1.92 |
| Cl15 | 1 | 0.454 0.546 0.835 | 7 | 7.702 | -0.702 | 29.58 | 1.92 |
| Cl16 | 1 | 0.552 0.452 0.328 | 7 | 7.711 | -0.711 | 29.47 | 1.92 |

For an error bar the charges were found again in r²SCAN with lighter settings: 500 eV, a 2×2×1 mesh, a grid of 96×100×192 points and no rVV10.

```
* Integrated atomic properties
# Integrable properties 1 to 4
# Id   cp   ncp   Name  Z   mult     Volume            Pop             Lap          electrons
  1    1    1      Na   11  --   6.27371873E+01  1.00372276E+01  3.36676206E-03  6.12015401E+00
  2    2    2      Na   11  --   6.20283041E+01  1.03322132E+01  4.70703299E-02  6.12249704E+00
  3    3    3      Na   11  --   6.57375533E+01  9.97572255E+00  6.98257568E-02  6.10929278E+00
  4    4    4      Na   11  --   6.73489049E+01  1.00983936E+01 -4.10835813E-02  6.10633277E+00
  5    5    5      Cl   17  --   1.92579814E+02  1.71395208E+01 -2.04445712E-01  7.57909781E+00
  6    6    6      Cl   17  --   1.88792927E+02  1.74779777E+01  1.82267971E-01  7.64266091E+00
  7    7    7      Cl   17  --   1.90710525E+02  1.77085400E+01 -1.77757560E-01  7.65348960E+00
  8    8    8      Cl   17  --   1.98917295E+02  2.02703959E+01 -4.04084213E-02  7.59353098E+00
  9    9    9      Cl   17  --   1.90863930E+02  1.82680521E+01  1.31608164E-01  7.62760409E+00
  10   10   10     Cl   17  --   1.89337506E+02  1.71794455E+01  1.18088142E-03  7.62638784E+00
  11   11   11     Cl   17  --   1.73890707E+02  1.72309157E+01 -2.53063976E-01  7.62308871E+00
  12   12   12     Cl   17  --   2.05909708E+02  1.72765205E+01 -2.52181193E-01  7.58861106E+00
  13   13   13     Cl   17  --   1.76469579E+02  1.80699661E+01 -2.30606100E-02  7.62285650E+00
  14   14   14     Cl   17  --   2.15597431E+02  1.71186060E+01 -2.14477191E-01  7.57520479E+00
  15   15   15     Cl   17  --   1.84345657E+02  1.74262762E+01  1.53639151E-01  7.59914458E+00
  16   16   16     Cl   17  --   1.98991554E+02  1.70451289E+01 -1.57457111E-02  7.61553246E+00
  17   17   17     Cl   17  --   1.96224418E+02  1.72316818E+01 -1.53916835E-01  7.61593493E+00
  18   18   18     Cl   17  --   2.01226140E+02  1.73245876E+01 -6.09608160E-02  7.66764066E+00
  19   19   19     Cl   17  --   1.99595658E+02  1.71425855E+01  2.37947473E-01  7.70295665E+00
  20   20   20     Cl   17  --   1.98895297E+02  2.01242915E+01  3.03677788E-01  7.71232078E+00
  21   21   21     Cu   29  --   9.19893829E+01  2.91846914E+01  1.97266049E-01  1.03789792E+01
  22   22   22     Cu   29  --   1.06431629E+02  2.78713440E+01 -6.36124312E-02  1.04679353E+01
  23   23   23     Cu   29  --   1.02492757E+02  2.72654258E+01 -2.90988715E-01  1.04763841E+01
  24   24   24     Cu   29  --   8.86731183E+01  2.86732794E+01  4.51718701E-01  1.03701534E+01
  25   25   25     Cu   29  --   8.64388997E+01  2.82596851E+01  1.41651200E-01  1.03555015E+01
  26   26   26     Cu   29  --   9.83276409E+01  2.71090160E+01 -9.08485397E-02  1.04082737E+01
  27   27   27     Cu   29  --   9.91793195E+01  3.01890246E+01  3.87113960E-01  1.04789057E+01
  28   28   28     Cu   29  --   9.80005034E+01  2.74674020E+01 -4.64554846E-02  1.04655838E+01
  29   29   29     Te   52  --   1.66847082E+02  4.85542563E+01  2.86343368E-02  5.05760235E+00
  30   30   30     Te   52  --   1.66063238E+02  4.90204205E+01 -4.07961750E-01  5.03634492E+00
------------------------------------------------------------------------------------------------
  Sum                            4.46464367E+03  6.48072594E+02 -3.73023834E-12  2.40000003E+02
```

critic2 took 3.0 s, reading the grids included, with 16 threads (AMD EPYC).

Then they were found with those settings in the hybrid HSE06.

```
       N       E                     dE             d eps       ncg     rms          rms(c)
DAV:   1    -0.111906423878E+03   -0.11191E+03   -0.36574E+00  1815   0.180E+01    0.381E+00
DAV:   2    -0.111923105960E+03   -0.16682E-01   -0.14892E+00  1290   0.111E+01    0.409E+00
DAV:   3    -0.111907163456E+03    0.15943E-01   -0.28074E-01  1920   0.356E+00    0.361E+00
DAV:   4    -0.111907362809E+03   -0.19935E-03   -0.47791E-02  1605   0.115E+00    0.281E+00
DAV:   5    -0.111903985418E+03    0.33774E-02   -0.73791E-03  1275   0.712E-01    0.203E+00
DAV:   6    -0.111902169619E+03    0.18158E-02   -0.23522E-03   915   0.307E-01    0.145E+00
DAV:   7    -0.111901187504E+03    0.98211E-03   -0.68863E-04   720   0.145E-01    0.107E+00
DAV:   8    -0.111900662823E+03    0.52468E-03   -0.68416E-04   720   0.120E-01    0.800E-01
DAV:   9    -0.111900394827E+03    0.26800E-03   -0.45275E-04   720   0.112E-01    0.593E-01
DAV:  10    -0.111900265575E+03    0.12925E-03   -0.42723E-04   720   0.986E-02    0.439E-01
DAV:  11    -0.111900205891E+03    0.59684E-04   -0.28186E-04   720   0.858E-02    0.325E-01
DAV:  12    -0.111900181111E+03    0.24780E-04   -0.22832E-04   720   0.723E-02    0.239E-01
DAV:  13    -0.111900172406E+03    0.87047E-05   -0.15049E-04   720   0.614E-02    0.177E-01
DAV:  14    -0.111900170988E+03    0.14183E-05   -0.11351E-04   720   0.501E-02
   1 F= -.11190017E+03 E0= -.11190017E+03  d E =-.114143E-18
```

```
* Integrated atomic properties
# Integrable properties 1 to 4
# Id   cp   ncp   Name  Z   mult     Volume            Pop             Lap          electrons
  1    1    1      Na   11  --   6.29954271E+01  1.00396127E+01 -1.18044558E-03  6.12221410E+00
  2    2    2      Na   11  --   6.22964544E+01  1.03346598E+01  3.57977425E-02  6.12473499E+00
  3    3    3      Na   11  --   6.60723427E+01  9.97780483E+00  7.54498355E-02  6.11134914E+00
  4    4    4      Na   11  --   6.76905335E+01  1.01005294E+01 -4.23184512E-02  6.10819913E+00
  5    5    5      Cl   17  --   1.93175432E+02  1.71406946E+01 -2.12685975E-01  7.58071684E+00
  6    6    6      Cl   17  --   1.89158341E+02  1.74726027E+01  2.09073874E-01  7.63692552E+00
  7    7    7      Cl   17  --   1.91138021E+02  1.77031953E+01 -1.66231626E-01  7.64834995E+00
  8    8    8      Cl   17  --   1.99700112E+02  2.02763175E+01 -7.25765931E-02  7.59977332E+00
  9    9    9      Cl   17  --   1.91294227E+02  1.82640432E+01  9.70200328E-02  7.62310026E+00
  10   10   10     Cl   17  --   1.89912846E+02  1.71760687E+01 -5.71273374E-03  7.62318817E+00
  11   11   11     Cl   17  --   1.74503873E+02  1.72244313E+01 -2.92446227E-01  7.61612232E+00
  12   12   12     Cl   17  --   2.07038049E+02  1.72834522E+01 -1.95680140E-01  7.59562523E+00
  13   13   13     Cl   17  --   1.76923931E+02  1.80624775E+01 -1.21227845E-01  7.61528612E+00
  14   14   14     Cl   17  --   2.16285567E+02  1.71200880E+01 -2.46686460E-01  7.57786699E+00
  15   15   15     Cl   17  --   1.84779726E+02  1.74301429E+01  1.56089693E-01  7.60345740E+00
  16   16   16     Cl   17  --   1.99452563E+02  1.70492038E+01 -4.59540080E-02  7.61994051E+00
  17   17   17     Cl   17  --   1.96456536E+02  1.72339741E+01 -1.46238839E-01  7.61825446E+00
  18   18   18     Cl   17  --   2.01818838E+02  1.73288872E+01 -3.54809989E-02  7.67220394E+00
  19   19   19     Cl   17  --   2.00246586E+02  1.71419596E+01  2.31903927E-01  7.70211026E+00
  20   20   20     Cl   17  --   1.99445672E+02  2.01222899E+01  3.07418453E-01  7.71001232E+00
  21   21   21     Cu   29  --   9.13278554E+01  2.92071595E+01  2.43809629E-01  1.04019891E+01
  22   22   22     Cu   29  --   1.05094071E+02  2.78732326E+01 -4.92501981E-02  1.04696079E+01
  23   23   23     Cu   29  --   1.01278603E+02  2.72649715E+01 -3.17862363E-01  1.04761463E+01
  24   24   24     Cu   29  --   8.82349191E+01  2.87005511E+01  6.27843480E-01  1.03966083E+01
  25   25   25     Cu   29  --   8.60778984E+01  2.82883480E+01  1.28797242E-01  1.03828901E+01
  26   26   26     Cu   29  --   9.72865498E+01  2.71194762E+01 -8.77617225E-02  1.04191258E+01
  27   27   27     Cu   29  --   9.81832441E+01  3.02101928E+01  3.88989843E-01  1.04991019E+01
  28   28   28     Cu   29  --   9.71028056E+01  2.74900178E+01 -5.39384436E-02  1.04875222E+01
  29   29   29     Te   52  --   1.65134839E+02  4.84814948E+01  4.10308872E-02  4.98628484E+00
  30   30   30     Te   52  --   1.64537803E+02  4.89540661E+01 -4.49991570E-01  4.97129551E+00
------------------------------------------------------------------------------------------------
  Sum                            4.46464367E+03  6.48071946E+02 -8.62904193E-12  2.40000003E+02
```

The error bar is the root of the sum of the squares of the two changes in each element's mean. It covers the settings and the choice between these two functionals, and not the choice of how to divide space.

| Element | First run (e) | Lighter settings (e) | HSE06 (e) | ± |
| --- | --- | --- | --- | --- |
| Na | +0.885 | +0.885 | +0.883 | 0.002 |
| Cu | +0.574 | +0.575 | +0.558 | 0.016 |
| Te | +0.959 | +0.953 | +1.021 | 0.068 |
| Cl | -0.628 | -0.628 | -0.628 | 0.000 |

Hirshfeld's rule divides space otherwise. It shares the density at each point among the atoms in proportion to their free, neutral densities, and usually gives smaller charges. Here it was applied to the smooth valence density of the first run.

```
* Integrated atomic properties
# Integrable properties 1 to 4
# Id   cp   ncp   Name  Z   mult     Volume            Pop             Lap          electrons
  1    1    1      Na   11  --   1.52156564E+02  1.08963096E+01  1.69486843E+00  6.85244865E+00
  2    2    2      Na   11  --   1.47148754E+02  1.08957235E+01  1.68607861E+00  6.85641847E+00
  3    3    3      Na   11  --   1.60302542E+02  1.07885940E+01  1.76192620E+00  6.83698541E+00
  4    4    4      Na   11  --   1.66462974E+02  1.08367126E+01  1.75618700E+00  6.82860590E+00
  5    5    5      Cl   17  --   1.52621738E+02  1.71064051E+01 -8.54627067E-01  7.10632531E+00
  6    6    6      Cl   17  --   1.47367404E+02  1.68548019E+01 -5.53226975E-01  7.14965501E+00
  7    7    7      Cl   17  --   1.48162151E+02  1.69782183E+01 -6.00436894E-01  7.14894210E+00
  8    8    8      Cl   17  --   1.58290285E+02  1.78366801E+01 -8.09667592E-01  7.13444402E+00
  9    9    9      Cl   17  --   1.50473187E+02  1.72616089E+01 -5.31199006E-01  7.14834518E+00
  10   10   10     Cl   17  --   1.49914173E+02  1.87129398E+01 -5.54440187E-01  7.14870957E+00
  11   11   11     Cl   17  --   1.38769458E+02  1.71320348E+01 -5.35460320E-01  7.13039622E+00
  12   12   12     Cl   17  --   1.60886949E+02  1.70459436E+01 -8.65354483E-01  7.12471203E+00
  13   13   13     Cl   17  --   1.39225084E+02  1.78673808E+01 -5.44164578E-01  7.12055915E+00
  14   14   14     Cl   17  --   1.70918582E+02  1.71051467E+01 -9.12215557E-01  7.13689974E+00
  15   15   15     Cl   17  --   1.48714120E+02  1.72920952E+01 -7.96679297E-01  7.11817036E+00
  16   16   16     Cl   17  --   1.55423791E+02  1.72778346E+01 -9.68287004E-01  7.12321544E+00
  17   17   17     Cl   17  --   1.56759531E+02  1.68685211E+01 -9.41109728E-01  7.13928787E+00
  18   18   18     Cl   17  --   1.54874089E+02  1.71310976E+01 -9.33057051E-01  7.17257305E+00
  19   19   19     Cl   17  --   1.52677882E+02  1.68015320E+01 -7.49916012E-01  7.19955439E+00
  20   20   20     Cl   17  --   1.51718398E+02  1.73706142E+01 -7.74444974E-01  7.19963732E+00
  21   21   21     Cu   29  --   1.23511149E+02  2.86943550E+01  3.33943804E-01  1.08561468E+01
  22   22   22     Cu   29  --   1.30595104E+02  2.77591478E+01  9.66674183E-02  1.08575746E+01
  23   23   23     Cu   29  --   1.26567928E+02  3.32258699E+01  8.63788255E-02  1.08601270E+01
  24   24   24     Cu   29  --   1.22059495E+02  3.07523848E+01  3.39808131E-01  1.08550520E+01
  25   25   25     Cu   29  --   1.17782524E+02  2.81162743E+01  4.36079872E-01  1.08553609E+01
  26   26   26     Cu   29  --   1.26055672E+02  2.84648500E+01  2.96740623E-01  1.08476051E+01
  27   27   27     Cu   29  --   1.24067506E+02  2.82224233E+01  1.09518214E-03  1.08664276E+01
  28   28   28     Cu   29  --   1.24010326E+02  2.76001249E+01  2.51651829E-02  1.08631825E+01
  29   29   29     Te   52  --   2.04065943E+02  5.14421266E+01  1.69251672E+00  5.73568011E+00
  30   30   30     Te   52  --   2.03060364E+02  5.00739747E+01  1.71683073E+00  5.72695868E+00
------------------------------------------------------------------------------------------------
  Sum                            4.46464367E+03  6.54411726E+02  3.42734729E-10  2.40000001E+02
```

critic2 took 38.0 s, reading the grids included, with 16 threads (Intel(R) Xeon(R) Processor).

| Element | Valence | Mean N | Hirshfeld charge (e) | Bader charge (e) |
| --- | --- | --- | --- | --- |
| Na | 7 | 6.844 | +0.156 | +0.885 |
| Cu | 11 | 10.858 | +0.142 | +0.574 |
| Te | 6 | 5.731 | +0.269 | +0.959 |
| Cl | 7 | 7.144 | -0.144 | -0.628 |

The nominal charges are oxidation states that were assumed with the composition, and not calculated, so they need not be this structure's. Against them the mean Bader charges are Na +0.88 for +1 (88%), Cu +0.57 for +2 (29%), Te +0.96 for -2 (the opposite sign) and Cl -0.63 for -1 (63%).

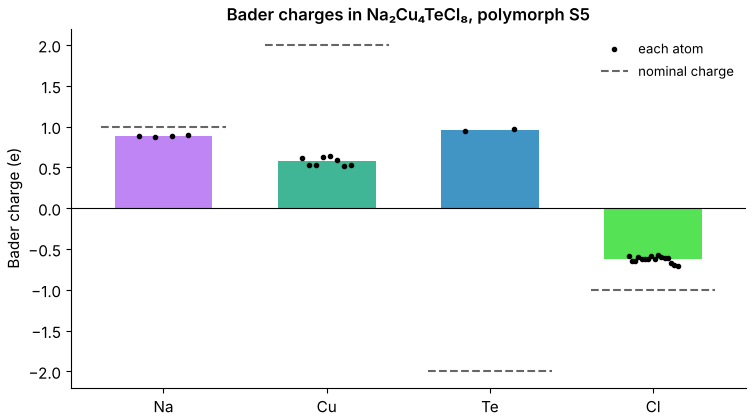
The Bader charge of each atom (dots) and each element's mean (bars), with the assumed nominal charges (dashed).

Neighbours are pairs with no third atom in the sphere that they span, and within 1.2 times either atom's nearest distance, with each distance scaled by the two covalent radii. A contact with under a fifth of the density of the densest one between the same elements is left out, as is one whose line dips twice. Along each pair's straight line the density of all electrons was interpolated, and its least value found. That lies close to the bond critical point of an unbent bond. It is low where closed shells touch, and higher where electrons are shared. Its place divides the distance into two radii.

| Pair | Distance (Å) | In the cell | Least density (e/Å³) | First radius (Å) | Second radius (Å) |
| --- | --- | --- | --- | --- | --- |
| Cu8–Te1 | 2.434 | 1 | 0.527 | 1.07 | 1.36 |
| Cu7–Te2 | 2.438 | 1 | 0.525 | 1.07 | 1.37 |
| Cu2–Cl5 | 2.128 | 1 | 0.665 | 0.98 | 1.15 |
| Cu2–Cl2 | 2.139 | 1 | 0.643 | 0.98 | 1.16 |
| Cu3–Cl6 | 2.149 | 1 | 0.635 | 0.99 | 1.16 |
| Cu3–Cl3 | 2.155 | 1 | 0.622 | 0.99 | 1.16 |
| Cu6–Cl9 | 2.200 | 1 | 0.564 | 1.01 | 1.19 |
| Cu6–Cl11 | 2.206 | 1 | 0.556 | 1.01 | 1.19 |
| Cu7–Cl15 | 2.277 | 1 | 0.476 | 1.02 | 1.25 |
| Cu1–Cl7 | 2.281 | 1 | 0.470 | 1.05 | 1.23 |
| Cu4–Cl9 | 2.296 | 1 | 0.453 | 1.06 | 1.24 |
| Cu5–Cl7 | 2.297 | 1 | 0.457 | 1.06 | 1.24 |
| Cu7–Cl2 | 2.315 | 1 | 0.438 | 1.04 | 1.27 |
| Cu4–Cl6 | 2.316 | 1 | 0.437 | 1.07 | 1.25 |
| Cu8–Cl16 | 2.317 | 1 | 0.434 | 1.04 | 1.27 |
| Cu4–Cl4 | 2.325 | 1 | 0.424 | 1.07 | 1.26 |
| Cu1–Cl5 | 2.339 | 1 | 0.415 | 1.08 | 1.26 |
| Cu5–Cl8 | 2.341 | 1 | 0.412 | 1.05 | 1.29 |
| Cu8–Cl3 | 2.347 | 1 | 0.407 | 1.06 | 1.29 |
| Cu8–Cl7 | 2.359 | 1 | 0.396 | 1.06 | 1.30 |
| Cu1–Cl1 | 2.374 | 1 | 0.382 | 1.09 | 1.28 |
| Cu5–Cl14 | 2.378 | 1 | 0.384 | 1.07 | 1.31 |
| Cu1–Cl16 | 2.391 | 1 | 0.373 | 1.08 | 1.32 |
| Cu4–Cl15 | 2.427 | 1 | 0.345 | 1.09 | 1.33 |
| Cu6–Cl12 | 2.473 | 1 | 0.315 | 1.11 | 1.36 |
| Cu7–Cl9 | 2.482 | 1 | 0.305 | 1.12 | 1.37 |
| Cu5–Cl13 | 2.530 | 1 | 0.282 | 1.14 | 1.39 |
| Te1–Cl10 | 2.504 | 1 | 0.495 | 1.20 | 1.30 |
| Te1–Cl1 | 2.572 | 1 | 0.436 | 1.26 | 1.31 |
| Te2–Cl4 | 2.615 | 1 | 0.401 | 1.28 | 1.33 |
| Te2–Cl12 | 2.619 | 1 | 0.399 | 1.26 | 1.36 |
| Te2–Cl13 | 2.623 | 1 | 0.400 | 1.26 | 1.36 |
| Te2–Cl8 | 2.655 | 1 | 0.374 | 1.30 | 1.35 |
| Te1–Cl14 | 2.782 | 1 | 0.293 | 1.36 | 1.42 |
| Cu3–Cu4 | 2.543 | 1 | 0.257 | 1.27 | 1.27 |
| Cu1–Cu5 | 2.612 | 1 | 0.228 | 1.31 | 1.31 |
| Cu1–Cu2 | 2.632 | 1 | 0.220 | 1.32 | 1.32 |
| Cu4–Cu6 | 2.669 | 1 | 0.212 | 1.36 | 1.31 |
| Cu3–Cu6 | 2.726 | 1 | 0.191 | 1.36 | 1.36 |
| Cu2–Cu7 | 2.878 | 1 | 0.153 | 1.44 | 1.44 |
| Cu2–Cu5 | 3.079 | 1 | 0.106 | 1.54 | 1.54 |
| Na2–Cl16 | 2.694 | 1 | 0.104 | 1.10 | 1.59 |
| Na2–Cl3 | 2.700 | 1 | 0.102 | 1.11 | 1.59 |
| Na1–Cl4 | 2.702 | 1 | 0.101 | 1.11 | 1.59 |
| Na3–Cl10 | 2.717 | 1 | 0.094 | 1.11 | 1.60 |
| Na1–Cl2 | 2.724 | 1 | 0.096 | 1.12 | 1.61 |
| Na1–Cl15 | 2.734 | 1 | 0.095 | 1.12 | 1.61 |
| Na2–Cl1 | 2.736 | 1 | 0.093 | 1.12 | 1.61 |
| Na2–Cl14 | 2.784 | 1 | 0.085 | 1.14 | 1.64 |
| Na4–Cl14 | 2.784 | 1 | 0.084 | 1.14 | 1.64 |
| Na3–Cl9 | 2.801 | 1 | 0.080 | 1.15 | 1.65 |
| Na2–Cl11 | 2.814 | 1 | 0.079 | 1.15 | 1.66 |
| Na1–Cl5 | 2.824 | 1 | 0.074 | 1.16 | 1.67 |
| Na1–Cl12 | 2.829 | 1 | 0.076 | 1.16 | 1.67 |
| Na1–Cl13 | 2.829 | 1 | 0.076 | 1.16 | 1.67 |
| Na4–Cl16 | 2.865 | 1 | 0.071 | 1.15 | 1.72 |
| Na4–Cl2 | 2.869 | 1 | 0.068 | 1.18 | 1.69 |
| Na2–Cl6 | 2.875 | 1 | 0.065 | 1.18 | 1.70 |
| Na4–Cl5 | 2.880 | 1 | 0.068 | 1.18 | 1.70 |
| Na3–Cl3 | 2.885 | 1 | 0.066 | 1.18 | 1.70 |
| Na3–Cl15 | 2.894 | 1 | 0.066 | 1.16 | 1.74 |
| Na4–Cl8 | 2.936 | 1 | 0.056 | 1.20 | 1.73 |
| Na3–Cl12 | 2.951 | 1 | 0.056 | 1.21 | 1.74 |
| Na3–Cl11 | 2.989 | 1 | 0.051 | 1.20 | 1.79 |
| Na4–Cl13 | 3.010 | 1 | 0.049 | 1.20 | 1.81 |
| Na3–Cl6 | 3.042 | 1 | 0.047 | 1.22 | 1.83 |
| Na4–Cl7 | 3.062 | 1 | 0.043 | 1.22 | 1.84 |

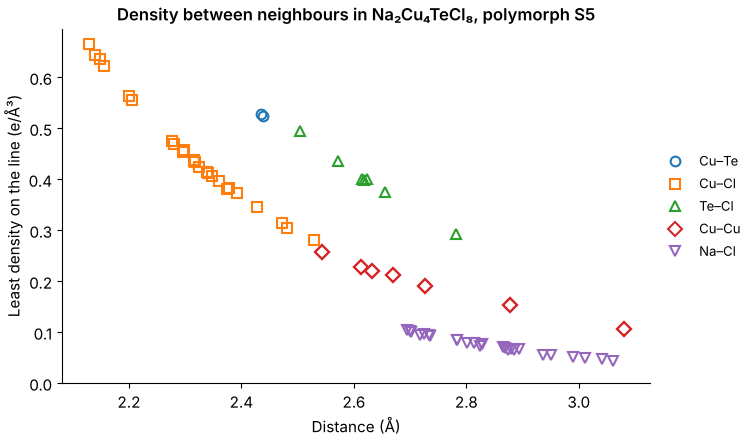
The least electron density on the straight line between each pair of neighbours, against their distance.

This is the density in e/Å³ along the densest contact of each pair of elements, against the share of the way from the first atom to the second.

| Share | Cu–Te, 2.43 Å | Cu–Cl, 2.13 Å | Te–Cl, 2.50 Å | Cu–Cu, 2.54 Å | Na–Cl, 2.69 Å |
| --- | --- | --- | --- | --- | --- |
| 0.15 | 24.7 | 33 | 28.4 | 21.5 | 7.44 |
| 0.20 | 9.1 | 14.7 | 12.3 | 7.55 | 2.59 |
| 0.25 | 3.32 | 5.86 | 4.42 | 2.71 | 0.905 |
| 0.30 | 1.4 | 2.45 | 1.77 | 1.13 | 0.337 |
| 0.35 | 0.769 | 1.21 | 0.914 | 0.578 | 0.152 |
| 0.40 | 0.569 | 0.773 | 0.616 | 0.361 | 0.105 |
| 0.45 | 0.529 | 0.665 | 0.51 | 0.278 | 0.119 |
| 0.50 | 0.578 | 0.709 | 0.5 | 0.257 | 0.172 |
| 0.55 | 0.686 | 0.861 | 0.567 | 0.277 | 0.271 |
| 0.60 | 0.867 | 1.1 | 0.715 | 0.361 | 0.438 |
| 0.65 | 1.23 | 1.41 | 0.958 | 0.58 | 0.705 |
| 0.70 | 2.16 | 1.76 | 1.3 | 1.14 | 1.1 |
| 0.75 | 5.1 | 2.11 | 1.71 | 2.71 | 1.6 |
| 0.80 | 13.7 | 3.24 | 2.19 | 7.52 | 2.1 |
| 0.85 | 30.3 | 11.3 | 5.24 | 21.4 | 3.89 |

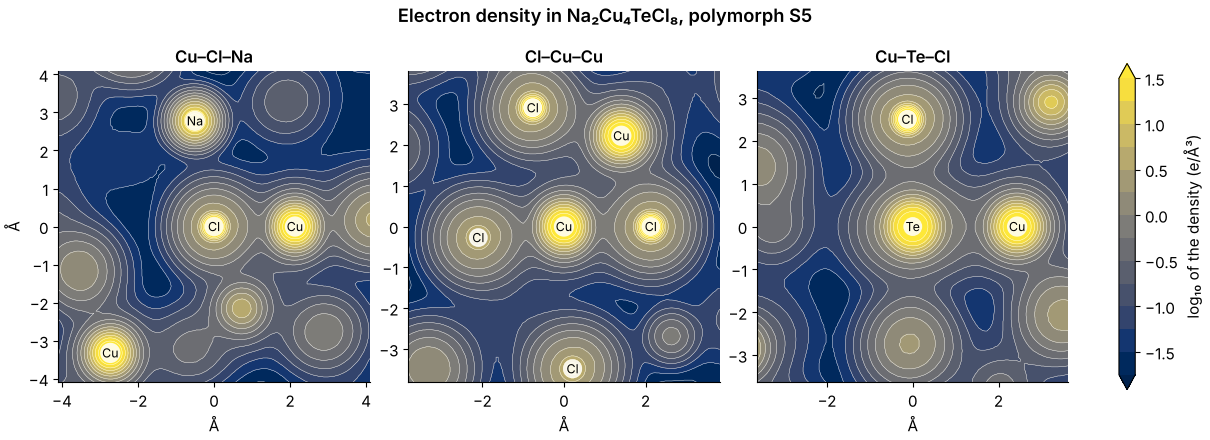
The density of all electrons in planes through Cu–Cl–Na, Cl–Cu–Cu and Cu–Te–Cl, with contours a quarter of a decade apart. Atoms within 0.35 Å of a plane are labelled.

The electron localisation function, ELF, is near 1 where electrons pair, 0.5 in a uniform gas, and near 0 between closed shells. It was found from the smooth valence orbitals on a grid of 42×48×84 points, so it is only qualitative near a nucleus, and means nothing inside the cores. These are its values along the same lines.

| Share | Cu–Te | Cu–Cl | Te–Cl | Cu–Cu | Na–Cl |
| --- | --- | --- | --- | --- | --- |
| 0.25 | 0.16 | 0.06 | 0.70 | 0.19 | 0.34 |
| 0.30 | 0.19 | 0.12 | 0.68 | 0.22 | 0.17 |
| 0.35 | 0.18 | 0.14 | 0.64 | 0.19 | 0.03 |
| 0.40 | 0.22 | 0.16 | 0.60 | 0.17 | 0.02 |
| 0.45 | 0.42 | 0.26 | 0.58 | 0.18 | 0.12 |
| 0.50 | 0.69 | 0.49 | 0.60 | 0.19 | 0.48 |
| 0.55 | 0.85 | 0.73 | 0.67 | 0.18 | 0.76 |
| 0.60 | 0.92 | 0.83 | 0.76 | 0.17 | 0.85 |
| 0.65 | 0.94 | 0.85 | 0.81 | 0.19 | 0.88 |
| 0.70 | 0.94 | 0.83 | 0.82 | 0.22 | 0.89 |
| 0.75 | 0.92 | 0.77 | 0.79 | 0.18 | 0.88 |

| Pair | Mean ELF where the density is least |
| --- | --- |
| Cu–Te | 0.37 |
| Cu–Cl | 0.20 |
| Te–Cl | 0.49 |
| Cu–Cu | 0.16 |
| Na–Cl | 0.02 |

Its maxima above 0.6 that lie over 0.45 Å from every nucleus mark bonding pairs, lone pairs, or the closed outer shell of an anion or a cation. One this close to a heavy atom can lie inside its core. In a void with almost no density the function is unreliable. Those over 0.5 Å beyond the nearest atom's covalent radius aren't listed. This is the highest beside each site.

| Nearest site | ELF | Fractional position | Distance (Å) | Next nearest | Its distance (Å) |
| --- | --- | --- | --- | --- | --- |
| Te2 | 0.98 | 0.262 0.917 0.690 | 0.96 | Cu2 | 2.48 |
| Te1 | 0.98 | 0.714 0.062 0.190 | 0.91 | Cu3 | 2.51 |
| Cl9 | 0.91 | 0.000 0.500 0.929 | 0.80 | Na3 | 2.10 |
| Cl7 | 0.91 | 0.976 0.583 0.452 | 0.75 | Na4 | 2.39 |
| Cl11 | 0.91 | 0.143 0.042 0.143 | 0.82 | Na2 | 2.03 |
| Cl2 | 0.91 | 0.929 0.438 0.619 | 0.81 | Na4 | 2.10 |
| Cl10 | 0.91 | 0.595 0.896 0.024 | 0.77 | Te1 | 2.74 |
| Cl3 | 0.91 | 0.071 0.417 0.190 | 0.77 | Na2 | 1.94 |
| Cl8 | 0.91 | 0.310 0.229 0.536 | 0.78 | Cu5 | 2.53 |
| Cl6 | 0.91 | 0.405 0.188 0.060 | 0.83 | Cu3 | 2.60 |
| Cl12 | 0.91 | 0.119 0.833 0.893 | 0.82 | Na3 | 2.15 |
| Cl1 | 0.91 | 0.357 0.021 0.310 | 0.81 | Na2 | 2.00 |
| Cl5 | 0.91 | 0.595 0.771 0.571 | 0.78 | Cu2 | 2.50 |
| Cl4 | 0.91 | 0.619 0.958 0.821 | 0.80 | Na1 | 2.02 |
| Cl13 | 0.91 | 0.857 0.917 0.631 | 0.81 | Na1 | 2.09 |
| Cl16 | 0.90 | 0.595 0.396 0.369 | 0.75 | Na4 | 2.14 |
| Cl15 | 0.90 | 0.405 0.604 0.881 | 0.83 | Na3 | 2.10 |
| Cl14 | 0.90 | 0.881 0.188 0.393 | 0.80 | Na4 | 2.01 |

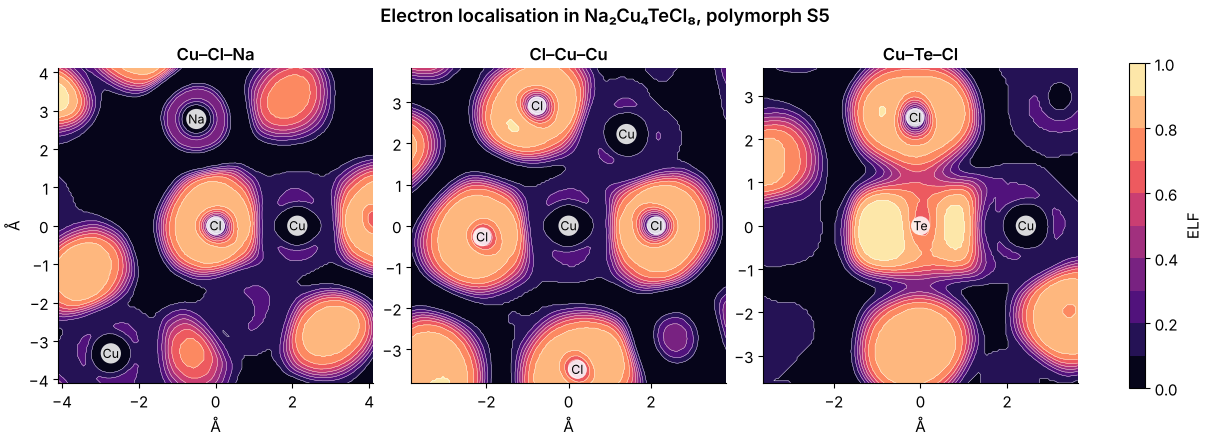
The electron localisation function of the valence electrons in planes through Cu–Cl–Na, Cl–Cu–Cu and Cu–Te–Cl. Atoms within 0.35 Å of a plane are labelled, and values inside their cores mean nothing. Any specks or ragged edges where the density is low are numerical noise.

VASP averages an electron's electrostatic energy in the smooth density over a small sphere round each nucleus. Between atoms of one element, a lower energy tends to bind the core electrons more tightly. It isn't a core level, which also feels exchange and correlation, and the true shape of the atom's own shells inside its sphere. So calculated core levels can split by more or less. These are VASP's values in eV, with the atoms in order of atomic number.

```
 average (electrostatic) potential at core
       1 -50.8831       2 -50.8695       3 -51.0825       4 -51.0615       5-151.5342
       6-151.3740       7-151.4114       8-151.2845       9-151.2782      10-151.2934
      11-151.4580      12-151.3021      13-151.6868      14-151.0733      15-151.5093
      16-151.4250      17-151.1325      18-151.0195      19-150.9085      20-150.9233
      21 -60.6457      22 -60.9830      23 -61.0747      24 -60.7994      25 -60.5862
      26 -60.9446      27 -61.0598      28 -60.9799      29 -97.9441      30 -98.0503
```

| Site | Energy at the core (eV) | Below the element's mean (eV) | Madelung potential of the Bader charges (V) | Of the nominal charges (V) |
| --- | --- | --- | --- | --- |
| Na1 | -50.883 | -0.09 | -7.85 | -11.49 |
| Na2 | -50.870 | -0.10 | -7.51 | -9.93 |
| Na3 | -51.083 | +0.11 | -7.89 | -9.12 |
| Na4 | -51.062 | +0.09 | -7.91 | -8.83 |
| Cu1 | -60.646 | -0.24 | -5.89 | -10.60 |
| Cu2 | -60.983 | +0.10 | -4.19 | -11.08 |
| Cu3 | -61.075 | +0.19 | -3.85 | -10.14 |
| Cu4 | -60.799 | -0.08 | -6.04 | -11.04 |
| Cu5 | -60.586 | -0.30 | -6.15 | -14.22 |
| Cu6 | -60.945 | +0.06 | -5.36 | -12.44 |
| Cu7 | -61.060 | +0.18 | -4.08 | -16.67 |
| Cu8 | -60.980 | +0.10 | -4.45 | -16.71 |
| Te1 | -97.944 | -0.05 | -6.53 | +8.94 |
| Te2 | -98.050 | +0.05 | -6.58 | +8.91 |
| Cl1 | -151.534 | +0.25 | +5.42 | +6.33 |
| Cl2 | -151.374 | +0.09 | +6.08 | +12.81 |
| Cl3 | -151.411 | +0.12 | +6.43 | +14.02 |
| Cl4 | -151.285 | 0.00 | +5.26 | +5.38 |
| Cl5 | -151.278 | -0.01 | +5.86 | +13.76 |
| Cl6 | -151.293 | +0.01 | +5.93 | +13.94 |
| Cl7 | -151.458 | +0.17 | +5.84 | +16.70 |
| Cl8 | -151.302 | +0.01 | +5.38 | +7.08 |
| Cl9 | -151.687 | +0.40 | +6.06 | +16.40 |
| Cl10 | -151.073 | -0.22 | +4.72 | +3.67 |
| Cl11 | -151.509 | +0.22 | +5.59 | +6.47 |
| Cl12 | -151.425 | +0.14 | +5.32 | +4.78 |
| Cl13 | -151.132 | -0.16 | +5.33 | +4.32 |
| Cl14 | -151.019 | -0.27 | +5.90 | +6.86 |
| Cl15 | -150.909 | -0.38 | +6.09 | +11.93 |
| Cl16 | -150.923 | -0.37 | +6.35 | +12.66 |

The Madelung potentials are Ewald sums over point charges at the other nuclei. A higher one binds electrons more tightly, but it leaves out the atom's own charge and the shapes of its neighbours, so it need not follow small shifts. Their energy, E = ½ Σ qV, is -2.02 eV per atom with the Bader charges and -7.30 with the nominal ones.

## Thermal expansion and heat capacity of polymorph S5

The phonons here are calculated in the learned interatomic potential that was used for the structure search.

A harmonic crystal doesn't expand. A real one does because its frequencies change with strain, so that straining it can lower the phonons' free energy at the cost of some elastic energy. Two routes are taken. The first expands to first order about the static structure, which gives every direction. The second finds the least of the free energy over several volumes, which also gives the bulk modulus against temperature, but it keeps the static shape of the cell at each volume. Neither includes the change of frequency that the phonons' own amplitudes bring.

### Polymorph S5

The structure (P1, 30 atoms) was taken from DFT and relaxed again in the learned potential, since phonons need a structure at rest in the forces that are used. Its volume went from 22.053 to 22.807 Å³ per atom, a change of 3.4%, and the furthest that an atom moved within the cell was 0.411 Å. The conventional cell is then a = 6.812, b = 7.303 and c = 13.807 Å, with α = 92.2°, β = 90.9° and γ = 94.4°.

The force constants come from moving each of the 30 atoms of the primitive cell by ±0.02 Å along three axes, in a supercell of 1950 atoms whose shortest repeat is 36.9 Å. On a mesh of 10×10×6 wave vectors, which avoids Γ, the frequencies reach 11.54 THz and average 4.20 THz. The lowest is 0.09 THz, so none is imaginary.

The mesh's modes are spread as follows, per atom of the crystal. Each mode is divided among the elements by their shares of its kinetic energy.

| Frequency (THz) | All | Na | Cl | Cu | Te |
| --- | --- | --- | --- | --- | --- |
| 0.00 to 0.38 | 0.0051 | 0.0003 | 0.0020 | 0.0018 | 0.0009 |
| 0.38 to 0.77 | 0.0559 | 0.0026 | 0.0200 | 0.0243 | 0.0090 |
| 0.77 to 1.15 | 0.2027 | 0.0075 | 0.0626 | 0.1118 | 0.0207 |
| 1.15 to 1.54 | 0.2566 | 0.0103 | 0.0766 | 0.1493 | 0.0204 |
| 1.54 to 1.92 | 0.2243 | 0.0172 | 0.0692 | 0.1202 | 0.0177 |
| 1.92 to 2.31 | 0.2038 | 0.0274 | 0.0772 | 0.0885 | 0.0106 |
| 2.31 to 2.69 | 0.1766 | 0.0345 | 0.0724 | 0.0552 | 0.0145 |
| 2.69 to 3.08 | 0.1471 | 0.0251 | 0.0780 | 0.0324 | 0.0115 |
| 3.08 to 3.46 | 0.1224 | 0.0239 | 0.0750 | 0.0167 | 0.0068 |
| 3.46 to 3.85 | 0.0817 | 0.0203 | 0.0501 | 0.0083 | 0.0029 |
| 3.85 to 4.23 | 0.1280 | 0.0321 | 0.0799 | 0.0114 | 0.0046 |
| 4.23 to 4.62 | 0.1266 | 0.0415 | 0.0686 | 0.0110 | 0.0056 |
| 4.62 to 5.00 | 0.1419 | 0.0424 | 0.0630 | 0.0176 | 0.0189 |
| 5.00 to 5.39 | 0.1629 | 0.0404 | 0.0883 | 0.0198 | 0.0143 |
| 5.39 to 5.77 | 0.1341 | 0.0296 | 0.0775 | 0.0185 | 0.0084 |
| 5.77 to 6.16 | 0.1220 | 0.0150 | 0.0856 | 0.0143 | 0.0071 |
| 6.16 to 6.54 | 0.1241 | 0.0150 | 0.0898 | 0.0143 | 0.0050 |
| 6.54 to 6.92 | 0.0937 | 0.0053 | 0.0738 | 0.0119 | 0.0027 |
| 6.92 to 7.31 | 0.1198 | 0.0051 | 0.1008 | 0.0104 | 0.0034 |
| 7.31 to 7.69 | 0.0376 | 0.0018 | 0.0290 | 0.0028 | 0.0040 |
| 7.69 to 8.08 | 0.0999 | 0.0012 | 0.0877 | 0.0092 | 0.0019 |
| 8.08 to 8.46 | 0.0668 | 0.0008 | 0.0602 | 0.0016 | 0.0042 |
| 8.46 to 8.85 | 0.0471 | 0.0003 | 0.0440 | 0.0009 | 0.0019 |
| 8.85 to 9.23 | 0.0196 | 0.0002 | 0.0163 | 0.0003 | 0.0027 |
| 9.62 to 10.00 | 0.0333 | 0.0000 | 0.0188 | 0.0144 | 0.0001 |
| 11.16 to 11.54 | 0.0667 | 0.0000 | 0.0336 | 0.0330 | 0.0000 |

#### Heat capacity and entropy

With x = hν/kT, a mode adds k·x²eˣ/(eˣ − 1)² to the heat capacity, k[x/(eˣ − 1) − ln(1 − e⁻ˣ)] to the entropy, and hν/2 + kT ln(1 − e⁻ˣ) to the free energy. These are averaged over the mesh, and given per atom. The mean square frequency is 24.23 THz², which corresponds to a Debye temperature of (h/k)·√(5⟨ν²⟩/3) = 305 K.

| T (K) | Free energy (meV) | Energy (meV) | Entropy (k) | Cv (k) | Cv (J/(g K)) |
| --- | --- | --- | --- | --- | --- |
| 0 | 26.03 | 26.03 | 0.0000 | 0.0000 | 0.0000 |
| 30 | 25.67 | 26.78 | 0.4288 | 0.7448 | 0.1306 |
| 40 | 25.19 | 27.54 | 0.6824 | 1.0253 | 0.1798 |
| 50 | 24.49 | 28.54 | 0.9385 | 1.2746 | 0.2235 |
| 75 | 21.80 | 31.85 | 1.5559 | 1.7764 | 0.3114 |
| 100 | 17.83 | 36.08 | 2.1176 | 2.1223 | 0.3721 |
| 125 | 12.72 | 40.92 | 2.6177 | 2.3540 | 0.4127 |
| 150 | 6.59 | 46.17 | 3.0617 | 2.5109 | 0.4402 |
| 200 | −8.28 | 57.43 | 3.8125 | 2.6972 | 0.4729 |
| 250 | −26.07 | 69.29 | 4.4261 | 2.7966 | 0.4903 |
| 300 | −46.28 | 81.47 | 4.9416 | 2.8548 | 0.5005 |
| 350 | −68.55 | 93.86 | 5.3846 | 2.8914 | 0.5069 |
| 400 | −92.60 | 106.37 | 5.7724 | 2.9159 | 0.5112 |
| 450 | −118.23 | 118.98 | 6.1169 | 2.9330 | 0.5142 |
| 500 | −145.26 | 131.64 | 6.4266 | 2.9454 | 0.5164 |
| 600 | −203.03 | 157.10 | 6.9652 | 2.9618 | 0.5193 |
| 700 | −265.07 | 182.67 | 7.4226 | 2.9718 | 0.5210 |
| 800 | −330.78 | 208.31 | 7.8198 | 2.9783 | 0.5222 |
| 900 | −399.71 | 233.99 | 8.1709 | 2.9828 | 0.5229 |
| 1000 | −471.50 | 259.71 | 8.4854 | 2.9860 | 0.5235 |

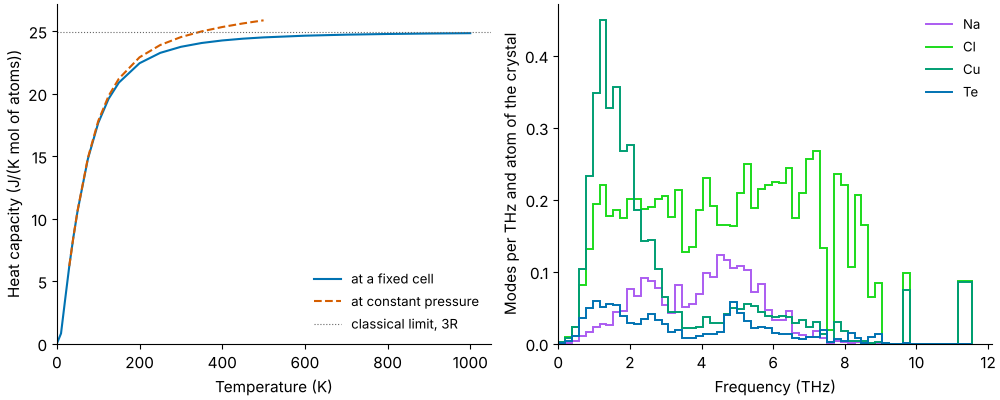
The lattice's heat capacity in S5 (left), and the density of the phonons from which it comes, divided among the elements by their shares of each mode's kinetic energy (right). The curve at constant pressure ends before the strain from warming passes 1.7% in the mean or 3% in one direction.

#### Stiffness

The cell was strained by ±0.6% in each of the six Voigt directions, with shears as engineering strains, and its atoms were relaxed each time. x, y and z are the Cartesian axes in which the conventional cell's unit vectors are a = (1.000, 0.000, 0.000), b = (−0.077, 0.997, 0.000), c = (−0.016, −0.039, 0.999). Stresses are in GPa, and positive in tension.

| Strain | xx | yy | zz | yz | xz | xy | Energy (meV/atom) | Largest shift (Å) |
| --- | --- | --- | --- | --- | --- | --- | --- | --- |
| +xx | 0.217 | 0.100 | 0.106 | 0.002 | 0.008 | 0.006 | 0.094 | 0.024 |
| −xx | −0.225 | −0.107 | −0.112 | −0.003 | −0.009 | −0.006 | 0.097 | 0.023 |
| +yy | 0.101 | 0.163 | 0.082 | 0.006 | −0.003 | 0.004 | 0.070 | 0.020 |
| −yy | −0.105 | −0.172 | −0.086 | −0.007 | 0.003 | −0.003 | 0.073 | 0.020 |
| +zz | 0.106 | 0.082 | 0.220 | 0.004 | −0.004 | 0.013 | 0.095 | 0.029 |
| −zz | −0.113 | −0.087 | −0.230 | −0.003 | 0.004 | −0.013 | 0.097 | 0.027 |
| +yz | 0.002 | 0.006 | 0.003 | 0.042 | −0.002 | 0.001 | 0.019 | 0.011 |
| −yz | −0.003 | −0.007 | −0.004 | −0.042 | 0.002 | −0.001 | 0.019 | 0.011 |
| +xz | 0.008 | −0.003 | −0.005 | −0.002 | 0.032 | 0.008 | 0.013 | 0.018 |
| −xz | −0.009 | 0.003 | 0.004 | 0.002 | −0.031 | −0.008 | 0.015 | 0.018 |
| +xy | 0.006 | 0.004 | 0.013 | 0.001 | 0.008 | 0.048 | 0.022 | 0.015 |
| −xy | −0.006 | −0.003 | −0.014 | −0.001 | −0.008 | −0.048 | 0.020 | 0.016 |

Each column of the stiffness is the difference between two such stresses over 0.012. So C₁₁ = (0.217 − (−0.225))/0.012 = 36.8 GPa. Making the matrix symmetric and giving it the relaxed structure's symmetry changes no entry by more than 0.1 GPa.

| C (GPa) | xx | yy | zz | yz | xz | xy |
| --- | --- | --- | --- | --- | --- | --- |
| xx | 36.8 | 17.2 | 18.2 | 0.4 | 1.4 | 1.0 |
| yy | 17.2 | 27.9 | 14.1 | 1.1 | −0.5 | 0.6 |
| zz | 18.2 | 14.1 | 37.5 | 0.6 | −0.7 | 2.2 |
| yz | 0.4 | 1.1 | 0.6 | 7.0 | −0.3 | 0.2 |
| xz | 1.4 | −0.5 | −0.7 | −0.3 | 5.2 | 1.3 |
| xy | 1.0 | 0.6 | 2.2 | 0.2 | 1.3 | 8.1 |

Its least eigenvalue is 4.4 GPa, so it resists every strain. Its inverse is the compliance S, and one over the sum of S's upper left nine entries is the static bulk modulus under even pressure, 21.4 GPa.

#### Grüneisen parameters

The force constants were calculated again in each of the twelve strained cells. A mode with eigenvector e and angular frequency ω then has γᵢ = −⟨e|∂D/∂εᵢ|e⟩/(2ω²) = −∂ln ω/∂εᵢ, where D is the dynamical matrix, and its volume parameter is the mean of γ along x, y and z. The optical modes at Γ are these. Modes within 0.005 THz share their mean. No separate long-range electric term is added to the phonons, so the splitting of longitudinal from transverse optical modes is missing at Γ and rough near it.

| Mode | THz | Mostly | γ xx | γ yy | γ zz | γ volume |
| --- | --- | --- | --- | --- | --- | --- |
| 4 | 0.60 | Cu 39% | −0.39 | 0.06 | −0.96 | −0.43 |
| 5 | 0.75 | Cl 42% | 0.59 | 1.24 | 1.50 | 1.11 |
| 6 | 0.86 | Cu 67% | 0.33 | 2.82 | 2.98 | 2.04 |
| 7 | 1.03 | Cu 66% | 0.56 | 0.20 | 1.12 | 0.62 |
| 8 | 1.07 | Cu 60% | 0.34 | 0.69 | 2.10 | 1.04 |
| 9 | 1.11 | Cu 64% | 0.83 | 1.01 | 2.24 | 1.36 |
| 10 | 1.19 | Cu 51% | 1.06 | 1.44 | 2.31 | 1.60 |
| 11 | 1.20 | Cu 63% | 1.91 | 1.98 | 0.34 | 1.41 |
| 12 | 1.27 | Cu 51% | −0.21 | 0.17 | 2.34 | 0.76 |
| 13 | 1.35 | Cu 67% | 0.45 | −0.70 | 0.19 | −0.02 |
| 14 | 1.40 | Cu 69% | 0.01 | −0.69 | 0.06 | −0.20 |
| 15 | 1.43 | Cu 65% | 0.69 | 1.10 | 0.41 | 0.74 |
| 16 | 1.50 | Cu 55% | 0.66 | 0.82 | 1.45 | 0.97 |
| 17 | 1.57 | Cu 64% | 1.40 | 1.56 | 2.09 | 1.68 |
| 18 | 1.60 | Cu 69% | 0.52 | −0.87 | 0.19 | −0.05 |
| 19 | 1.69 | Cu 59% | 1.70 | 1.44 | 1.02 | 1.39 |
| 20 | 1.71 | Cu 63% | 0.64 | 1.00 | 0.57 | 0.74 |
| 21 | 1.79 | Cl 40% | 1.65 | 0.61 | 1.88 | 1.38 |
| 22 | 1.84 | Cu 48% | 1.12 | 1.79 | 0.64 | 1.18 |
| 23 | 1.97 | Cu 41% | 0.25 | 0.65 | 0.81 | 0.57 |
| 24 | 2.03 | Cu 52% | 0.26 | 0.54 | −0.18 | 0.21 |
| 25 | 2.10 | Cu 49% | 0.83 | 1.59 | 1.02 | 1.15 |
| 26 | 2.10 | Cu 49% | 0.83 | 1.59 | 1.02 | 1.15 |
| 27 | 2.14 | Cl 46% | 1.14 | 1.63 | 0.77 | 1.18 |
| 28 | 2.25 | Cl 45% | 1.29 | 0.65 | 0.53 | 0.82 |
| 29 | 2.32 | Cu 55% | 0.32 | 0.74 | 0.63 | 0.56 |
| 30 | 2.42 | Na 47% | 2.94 | 2.19 | 2.00 | 2.38 |
| 31 | 2.49 | Cl 42% | 1.46 | 2.05 | 1.40 | 1.64 |
| 32 | 2.56 | Cl 40% | 0.77 | 0.87 | 1.07 | 0.90 |
| 33 | 2.64 | Cl 43% | 1.04 | 1.23 | 0.66 | 0.98 |
| 34 | 2.72 | Cl 41% | 0.83 | 0.75 | 0.82 | 0.80 |
| 35 | 2.73 | Cl 42% | 1.51 | 1.37 | 1.68 | 1.52 |
| 36 | 2.81 | Cu 41% | 1.03 | 1.27 | 1.40 | 1.23 |
| 37 | 2.92 | Cl 70% | −0.24 | 0.14 | 0.09 | 0.00 |
| 38 | 3.02 | Cl 67% | 1.37 | 1.77 | 0.77 | 1.30 |
| 39 | 3.14 | Cl 69% | 1.66 | 1.56 | 1.62 | 1.62 |
| 40 | 3.17 | Cl 73% | 0.68 | 1.84 | 1.05 | 1.19 |
| 41 | 3.36 | Cl 51% | 1.09 | 1.34 | 1.10 | 1.18 |
| 42 | 3.44 | Cl 50% | 1.59 | 1.31 | 1.65 | 1.52 |
| 43 | 3.50 | Cl 60% | 1.14 | 1.17 | 1.71 | 1.34 |
| 44 | 3.70 | Cl 59% | 1.93 | 1.51 | 2.26 | 1.90 |
| 45 | 3.97 | Cl 66% | 2.05 | 1.77 | 2.07 | 1.96 |
| 46 | 4.03 | Cl 49% | 1.98 | 2.00 | 2.34 | 2.11 |
| 47 | 4.06 | Cl 68% | 2.14 | 1.78 | 1.62 | 1.85 |
| 48 | 4.16 | Cl 61% | 1.82 | 1.24 | 2.17 | 1.74 |
| 49 | 4.24 | Cl 74% | 2.03 | 1.14 | 1.72 | 1.63 |
| 50 | 4.30 | Cl 46% | 2.08 | 1.14 | 2.36 | 1.86 |
| 51 | 4.45 | Cl 48% | 1.93 | 1.18 | 2.06 | 1.72 |
| 52 | 4.57 | Cl 46% | 2.17 | 1.85 | 2.53 | 2.18 |
| 53 | 4.68 | Cl 44% | 2.07 | 1.05 | 1.78 | 1.63 |
| 54 | 4.78 | Cl 45% | 2.36 | 1.67 | 1.93 | 1.98 |
| 55 | 4.88 | Cl 53% | 1.62 | 1.25 | 1.58 | 1.49 |
| 56 | 4.91 | Na 44% | 1.46 | 1.40 | 1.92 | 1.59 |
| 57 | 4.95 | Cl 37% | 1.92 | 1.33 | 1.61 | 1.62 |
| 58 | 5.09 | Cl 48% | 2.11 | 1.59 | 1.37 | 1.69 |
| 59 | 5.16 | Cl 65% | 2.02 | 1.93 | 1.66 | 1.87 |
| 60 | 5.21 | Cl 47% | 1.90 | 1.38 | 2.20 | 1.83 |
| 61 | 5.24 | Cl 70% | 1.74 | 1.32 | 1.54 | 1.53 |
| 62 | 5.42 | Na 40% | 2.06 | 1.95 | 1.91 | 1.97 |
| 63 | 5.53 | Cl 64% | 2.05 | 1.38 | 1.21 | 1.55 |
| 64 | 5.57 | Cl 71% | 1.60 | 1.16 | 1.35 | 1.37 |
| 65 | 5.71 | Cl 63% | 2.09 | 1.86 | 1.54 | 1.83 |
| 66 | 5.75 | Cl 54% | 2.77 | 2.19 | 2.28 | 2.42 |
| 67 | 5.91 | Cl 73% | 1.96 | 0.99 | 1.01 | 1.32 |
| 68 | 6.00 | Cl 76% | 1.23 | 1.27 | 1.24 | 1.25 |
| 69 | 6.04 | Cl 72% | 1.23 | 1.01 | 1.15 | 1.13 |
| 70 | 6.16 | Cl 68% | 1.60 | 1.46 | 1.25 | 1.44 |
| 71 | 6.24 | Cl 80% | 1.05 | 1.02 | 1.08 | 1.05 |
| 72 | 6.33 | Cl 69% | 2.20 | 2.06 | 1.63 | 1.96 |
| 73 | 6.43 | Cl 70% | 1.80 | 1.30 | 1.34 | 1.48 |
| 74 | 6.65 | Cl 75% | 1.16 | 0.97 | 1.29 | 1.14 |
| 75 | 6.77 | Cl 78% | 0.23 | 0.70 | 0.87 | 0.60 |
| 76 | 6.86 | Cl 88% | 0.59 | 0.53 | 0.56 | 0.56 |
| 77 | 7.02 | Cl 95% | 0.34 | 0.29 | 0.51 | 0.38 |
| 78 | 7.17 | Cl 78% | 1.86 | 1.59 | 1.15 | 1.53 |
| 79 | 7.31 | Cl 85% | 0.76 | 0.66 | 0.58 | 0.67 |
| 80 | 7.38 | Cl 80% | 0.67 | 0.65 | 0.56 | 0.62 |
| 81 | 7.71 | Cl 85% | 0.38 | 0.14 | 0.11 | 0.21 |
| 82 | 7.78 | Cl 80% | 0.34 | 0.03 | −0.04 | 0.11 |
| 83 | 7.96 | Cl 98% | 0.55 | 0.31 | 0.44 | 0.43 |
| 84 | 8.29 | Cl 85% | 0.27 | 0.12 | −0.04 | 0.11 |
| 85 | 8.41 | Cl 98% | 0.59 | 0.37 | 0.24 | 0.40 |
| 86 | 8.66 | Cl 98% | 0.53 | 0.37 | 0.19 | 0.37 |
| 87 | 8.91 | Cl 81% | 0.21 | 0.08 | 0.03 | 0.11 |
| 88 | 9.66 | Cl 56% | 0.18 | 0.19 | 0.69 | 0.35 |
| 89 | 11.18 | Cl 50% | 0.43 | 0.09 | −0.11 | 0.14 |
| 90 | 11.43 | Cu 50% | 0.42 | 0.09 | −0.04 | 0.16 |

Over the whole mesh, with the branches numbered by frequency at each wave vector:

| Branch | Range (THz) | Mean γ | Its standard deviation | Heat capacity at 300 K (k) | Mostly |
| --- | --- | --- | --- | --- | --- |
| 1 | 0.09 to 0.82 | 0.43 | 0.96 | 0.996 | Cu 46% |
| 2 | 0.16 to 0.90 | 0.54 | 0.91 | 0.999 | Cu 47% |
| 3 | 0.29 to 0.98 | 0.74 | 0.76 | 0.999 | Cu 50% |
| 4 | 0.56 to 1.03 | 0.91 | 0.69 | 0.998 | Cu 52% |
| 5 | 0.70 to 1.08 | 1.10 | 0.64 | 0.998 | Cu 54% |
| 6 | 0.87 to 1.11 | 1.00 | 0.57 | 0.998 | Cu 55% |
| 7 | 0.99 to 1.15 | 1.04 | 0.46 | 0.998 | Cu 57% |
| 8 | 1.06 to 1.21 | 0.90 | 0.45 | 0.997 | Cu 58% |
| 9 | 1.11 to 1.25 | 0.89 | 0.38 | 0.997 | Cu 61% |
| 10 | 1.17 to 1.28 | 0.95 | 0.38 | 0.997 | Cu 58% |
| 11 | 1.20 to 1.31 | 0.78 | 0.37 | 0.997 | Cu 59% |
| 12 | 1.25 to 1.36 | 0.69 | 0.36 | 0.996 | Cu 62% |
| 13 | 1.31 to 1.41 | 0.65 | 0.33 | 0.996 | Cu 62% |
| 14 | 1.37 to 1.48 | 0.81 | 0.35 | 0.996 | Cu 54% |
| 15 | 1.43 to 1.54 | 0.94 | 0.38 | 0.995 | Cu 52% |
| 16 | 1.47 to 1.60 | 0.94 | 0.40 | 0.995 | Cu 54% |
| 17 | 1.51 to 1.65 | 1.16 | 0.45 | 0.995 | Cu 55% |
| 18 | 1.56 to 1.68 | 0.83 | 0.47 | 0.994 | Cu 58% |
| 19 | 1.64 to 1.74 | 0.78 | 0.33 | 0.994 | Cu 58% |
| 20 | 1.69 to 1.80 | 0.94 | 0.32 | 0.994 | Cu 53% |
| 21 | 1.75 to 1.87 | 1.00 | 0.32 | 0.993 | Cu 50% |
| 22 | 1.78 to 1.95 | 0.89 | 0.32 | 0.993 | Cu 51% |
| 23 | 1.85 to 2.00 | 0.94 | 0.31 | 0.992 | Cu 49% |
| 24 | 1.94 to 2.05 | 0.91 | 0.33 | 0.992 | Cu 49% |
| 25 | 2.00 to 2.09 | 0.99 | 0.39 | 0.991 | Cu 45% |
| 26 | 2.06 to 2.18 | 1.08 | 0.35 | 0.991 | Cu 45% |
| 27 | 2.11 to 2.22 | 1.10 | 0.30 | 0.990 | Cu 42% |
| 28 | 2.16 to 2.31 | 1.21 | 0.32 | 0.989 | Cl 43% |
| 29 | 2.21 to 2.41 | 1.38 | 0.31 | 0.989 | Cl 44% |
| 30 | 2.28 to 2.49 | 1.31 | 0.32 | 0.988 | Cl 39% |
| 31 | 2.37 to 2.56 | 1.32 | 0.38 | 0.987 | Cl 41% |
| 32 | 2.43 to 2.62 | 1.27 | 0.29 | 0.987 | Cl 41% |
| 33 | 2.50 to 2.68 | 1.43 | 0.37 | 0.986 | Cl 41% |
| 34 | 2.60 to 2.75 | 1.28 | 0.31 | 0.985 | Cl 41% |
| 35 | 2.67 to 2.81 | 1.13 | 0.27 | 0.984 | Cl 48% |
| 36 | 2.73 to 2.89 | 1.12 | 0.25 | 0.983 | Cl 51% |
| 37 | 2.85 to 3.00 | 0.96 | 0.23 | 0.982 | Cl 53% |
| 38 | 2.94 to 3.10 | 0.87 | 0.27 | 0.981 | Cl 62% |
| 39 | 3.00 to 3.22 | 1.11 | 0.19 | 0.979 | Cl 62% |
| 40 | 3.11 to 3.33 | 1.15 | 0.14 | 0.978 | Cl 65% |
| 41 | 3.23 to 3.41 | 1.26 | 0.18 | 0.977 | Cl 58% |
| 42 | 3.36 to 3.51 | 1.38 | 0.12 | 0.975 | Cl 60% |
| 43 | 3.46 to 3.62 | 1.56 | 0.13 | 0.974 | Cl 61% |
| 44 | 3.61 to 3.84 | 1.76 | 0.17 | 0.971 | Cl 61% |
| 45 | 3.74 to 3.98 | 1.91 | 0.20 | 0.969 | Cl 64% |
| 46 | 3.93 to 4.08 | 1.78 | 0.12 | 0.967 | Cl 64% |
| 47 | 4.01 to 4.18 | 1.89 | 0.17 | 0.965 | Cl 60% |
| 48 | 4.12 to 4.29 | 1.85 | 0.12 | 0.964 | Cl 61% |
| 49 | 4.18 to 4.36 | 1.78 | 0.13 | 0.962 | Cl 61% |
| 50 | 4.30 to 4.43 | 1.88 | 0.15 | 0.960 | Cl 57% |
| 51 | 4.42 to 4.54 | 1.96 | 0.20 | 0.958 | Cl 51% |
| 52 | 4.49 to 4.67 | 1.99 | 0.21 | 0.957 | Cl 48% |
| 53 | 4.59 to 4.77 | 1.89 | 0.21 | 0.955 | Cl 47% |
| 54 | 4.72 to 4.83 | 1.70 | 0.19 | 0.953 | Cl 43% |
| 55 | 4.78 to 4.90 | 1.60 | 0.14 | 0.951 | Cl 45% |
| 56 | 4.87 to 4.99 | 1.69 | 0.13 | 0.950 | Cl 41% |
| 57 | 4.96 to 5.08 | 1.77 | 0.13 | 0.948 | Cl 48% |
| 58 | 5.04 to 5.16 | 1.79 | 0.12 | 0.946 | Cl 53% |
| 59 | 5.09 to 5.25 | 1.76 | 0.15 | 0.945 | Cl 54% |
| 60 | 5.20 to 5.32 | 1.78 | 0.18 | 0.943 | Cl 57% |
| 61 | 5.25 to 5.36 | 1.76 | 0.17 | 0.942 | Cl 58% |
| 62 | 5.35 to 5.51 | 1.68 | 0.17 | 0.939 | Cl 55% |
| 63 | 5.43 to 5.62 | 1.68 | 0.14 | 0.937 | Cl 58% |
| 64 | 5.56 to 5.69 | 1.72 | 0.19 | 0.935 | Cl 60% |
| 65 | 5.66 to 5.78 | 1.92 | 0.32 | 0.933 | Cl 58% |
| 66 | 5.71 to 5.90 | 1.56 | 0.24 | 0.931 | Cl 64% |
| 67 | 5.82 to 5.97 | 1.39 | 0.13 | 0.929 | Cl 71% |
| 68 | 5.94 to 6.09 | 1.35 | 0.20 | 0.926 | Cl 73% |
| 69 | 6.04 to 6.20 | 1.37 | 0.17 | 0.924 | Cl 73% |
| 70 | 6.16 to 6.32 | 1.45 | 0.18 | 0.921 | Cl 71% |
| 71 | 6.23 to 6.43 | 1.58 | 0.29 | 0.919 | Cl 73% |
| 72 | 6.34 to 6.51 | 1.60 | 0.30 | 0.916 | Cl 71% |
| 73 | 6.44 to 6.65 | 1.30 | 0.19 | 0.913 | Cl 75% |
| 74 | 6.64 to 6.81 | 0.93 | 0.20 | 0.909 | Cl 79% |
| 75 | 6.72 to 6.90 | 0.74 | 0.14 | 0.907 | Cl 78% |
| 76 | 6.86 to 7.02 | 0.51 | 0.14 | 0.903 | Cl 86% |
| 77 | 6.98 to 7.14 | 0.77 | 0.23 | 0.900 | Cl 86% |
| 78 | 7.11 to 7.24 | 1.03 | 0.29 | 0.897 | Cl 81% |
| 79 | 7.14 to 7.34 | 0.78 | 0.17 | 0.895 | Cl 84% |
| 80 | 7.30 to 7.66 | 0.58 | 0.10 | 0.890 | Cl 76% |
| 81 | 7.70 to 7.79 | 0.36 | 0.11 | 0.881 | Cl 90% |
| 82 | 7.76 to 7.93 | 0.11 | 0.10 | 0.878 | Cl 79% |
| 83 | 7.93 to 8.09 | 0.40 | 0.09 | 0.875 | Cl 94% |
| 84 | 8.17 to 8.37 | 0.12 | 0.03 | 0.867 | Cl 85% |
| 85 | 8.33 to 8.45 | 0.34 | 0.04 | 0.863 | Cl 96% |
| 86 | 8.50 to 8.66 | 0.33 | 0.03 | 0.857 | Cl 97% |
| 87 | 8.79 to 9.06 | 0.06 | 0.03 | 0.848 | Cl 84% |
| 88 | 9.65 to 9.71 | 0.36 | 0.01 | 0.823 | Cl 56% |
| 89 | 11.18 to 11.28 | 0.15 | 0.01 | 0.769 | Cl 50% |
| 90 | 11.43 to 11.54 | 0.16 | 0.00 | 0.760 | Cl 50% |

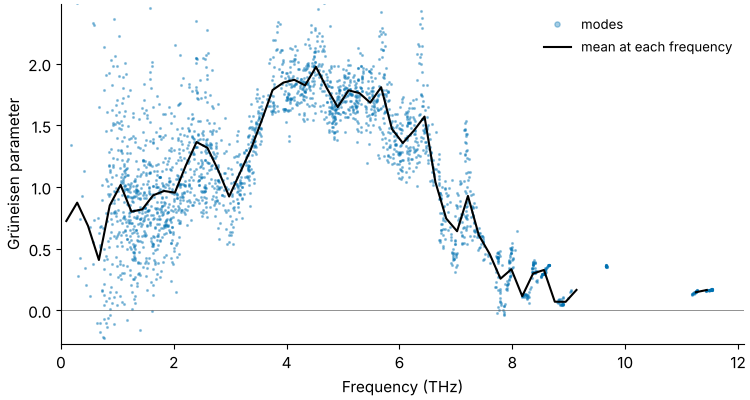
The volume Grüneisen parameters of 2,500 modes of S5 picked at random from the mesh, of which 15 lie outside the plot. A positive one softens as the crystal swells. Modes with a negative one hold 1.3% of the heat capacity at 300 K.

#### Expansion to first order

Warming at a fixed cell builds up a thermal pressure, positive in compression, whose slope with temperature is Σ c·γᵢ/V over the modes, where c is a mode's heat capacity. Letting the cell yield turns that into α = S·Σ c·γ/V. At 300 K, Cv = 2.8548 k per atom and V = 22.807 Å³ per atom, so Cv/V = 1.7282 MPa/K.

| Direction | γ, weighted by heat capacity | Thermal pressure's slope (MPa/K) | α (10⁻⁶/K) |
| --- | --- | --- | --- |
| xx | 1.141 | 1.971 | 18.67 |
| yy | 1.130 | 1.953 | 45.23 |
| zz | 1.178 | 2.035 | 27.48 |
| yz | −0.070 | −0.120 | −27.97 |
| xz | 0.003 | 0.005 | −2.09 |
| xy | 0.144 | 0.248 | 18.85 |

The first three add up to a volume coefficient of 91.4×10⁻⁶/K, and the shears are engineering strains. The tensor's principal values are 14.3, 22.0, 55.1×10⁻⁶/K. Zero-point motion alone swells the static cell by 0.89% in volume. The heat capacity at constant pressure adds T·V·α·C·α, which is 0.0937 k per atom at 300 K.

| T (K) | γ = αBV/Cv | α along a (10⁻⁶/K) | along b | along c | α volume | Volume over the static one (%) | Cp (J/(K mol of atoms)) |
| --- | --- | --- | --- | --- | --- | --- | --- |
| 30 | 1.007 | −1.62 | 14.51 | 8.32 | 21.21 | 0.909 | 6.199 |
| 40 | 1.071 | −0.25 | 19.89 | 11.47 | 31.04 | 0.935 | 8.539 |
| 50 | 1.116 | 1.70 | 24.26 | 14.35 | 40.23 | 0.971 | 10.626 |
| 75 | 1.164 | 6.77 | 31.88 | 19.85 | 58.49 | 1.096 | 14.853 |
| 100 | 1.169 | 10.60 | 36.29 | 23.16 | 70.13 | 1.258 | 17.801 |
| 125 | 1.162 | 13.18 | 38.89 | 25.12 | 77.37 | 1.443 | 19.807 |
| 150 | 1.155 | 14.91 | 40.50 | 26.33 | 82.00 | 1.642 | 21.191 |
| 200 | 1.144 | 16.95 | 42.26 | 27.64 | 87.21 | 2.067 | 22.899 |
| 250 | 1.137 | 18.03 | 43.14 | 28.29 | 89.87 | 2.510 | 23.880 |
| 300 | 1.132 | 18.66 | 43.63 | 28.65 | 91.38 | 2.964 | 24.515 |
| 350 | 1.129 | 19.06 | 43.93 | 28.87 | 92.32 | 3.423 | 24.968 |
| 400 | 1.127 | 19.32 | 44.13 | 29.02 | 92.94 | 3.886 | 25.319 |
| 450 | 1.126 | 19.50 | 44.27 | 29.12 | 93.37 | 4.352 | 25.607 |
| 500 | 1.125 | 19.64 | 44.37 | 29.19 | 93.69 | 4.820 | 25.854 |

Under 30 K the mesh is too coarse for the few modes that count. By 600 K the strain from warming has passed 1.7% in the mean or 3% in one direction, and a theory of first order gives no value.

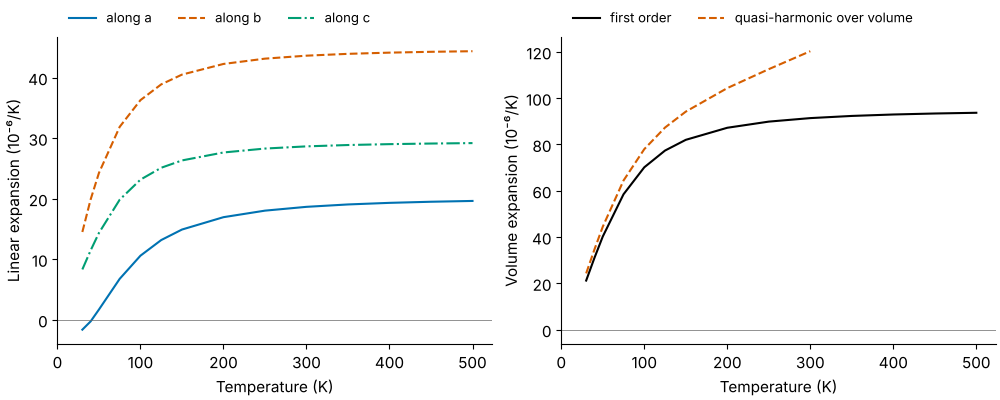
The coefficients of thermal expansion of S5, along the conventional cell's axes to first order (left) and of its volume (right). The first-order curves end before the strain from warming passes 1.7% in the mean or 3% in one direction. The quasi-harmonic curve ends where its least free energy leaves the volumes in the fit, or at 1,000 K.

#### The quasi-harmonic approximation over volume

At each of these volumes the cell's shape and the atoms were relaxed in the static potential, and the phonons were calculated again. Energies are in meV per atom, the static one being measured from the static minimum.

| Change (%) | Volume (Å³/atom) | Static energy | Static pressure (GPa) | Lowest mode (THz) | Mean (THz) | Phonons' free energy at 0 K | 300 K | 600 K | 900 K | In the fit |
| --- | --- | --- | --- | --- | --- | --- | --- | --- | --- | --- |
| −3.5 | 22.009 | 2.03 | 0.847 | 0.10 | 4.356 | 27.02 | −43.18 | −197.04 | −390.78 | yes |
| −2.0 | 22.351 | 0.64 | 0.460 | 0.10 | 4.285 | 26.58 | −44.53 | −199.64 | −394.66 | yes |
| −1.0 | 22.579 | 0.16 | 0.222 | 0.09 | 4.240 | 26.30 | −45.41 | −201.35 | −397.21 | yes |
| 0.0 | 22.807 | 0.00 | 0.000 | 0.08 | 4.196 | 26.03 | −46.28 | −203.04 | −399.72 | yes |
| 1.0 | 23.035 | 0.15 | −0.206 | 0.06 | 4.153 | 25.76 | −47.19 | −204.81 | −402.36 | yes |
| 2.0 | 23.263 | 0.58 | −0.398 | 0.05 | 4.112 | 25.51 | −48.13 | −206.64 | −405.10 | yes |
| 3.5 | 23.605 | 1.72 | −0.661 | 0.06 | 4.054 | 25.15 | −49.48 | −209.27 | −409.03 | yes |
| 5.0 | 23.947 | 3.38 | −0.892 | 0.02 | 3.995 | 24.78 | −51.15 | −212.55 | −413.93 | no |
| 7.0 | 24.404 | 6.19 | −1.075 | 0.09i | 3.956 | 24.54 | −52.08 | −214.37 | −416.64 | no |
| 9.5 | 24.974 | 10.42 | −1.292 | 0.06i | 3.900 | 24.20 | −53.48 | −217.12 | −420.75 | no |

Modes that are imaginary or under 0.1 THz are left out of the sums, and take their entropy with them. So the fit uses the longest run of volumes round the static one in which a real lowest mode keeps a third of its frequency, the share that is left out changes by under 0.05%, the cell relaxed, and the results lie on smooth curves.

The static energy is fitted by a third-order Birch–Murnaghan curve, which gives the calculated pressures within 0.01 GPa, and the phonons' free energy by a parabola, which misses it at 300 K by at most 0.021 meV per atom. Their sum F is least at the equilibrium volume. There B = V·∂²F/∂V², α = (∂s/∂V)/B with s the entropy, and Cp = Cv + T·V·B·α².

| T (K) | Volume (Å³/atom) | B (GPa) | α volume (10⁻⁶/K) | The same to first order | Cp (J/(K mol of atoms)) |
| --- | --- | --- | --- | --- | --- |
| 0 | 23.0082 | 20.9 | 0.0 | 0.0 | 0.000 |
| 50 | 23.0306 | 20.6 | 44.5 | 40.2 | 10.753 |
| 75 | 23.0625 | 20.3 | 64.4 | 58.5 | 15.000 |
| 100 | 23.1036 | 19.9 | 78.0 | 70.1 | 17.949 |
| 125 | 23.1515 | 19.6 | 87.3 | 77.4 | 19.954 |
| 150 | 23.2042 | 19.2 | 94.2 | 82.0 | 21.343 |
| 200 | 23.3203 | 18.4 | 104.3 | 87.2 | 23.078 |
| 250 | 23.4469 | 17.7 | 112.5 | 89.9 | 24.115 |
| 300 | 23.5838 | 16.9 | 120.3 | 91.4 | 24.838 |

By 350 K the least free energy has left the volumes in the fit, and no value is given.

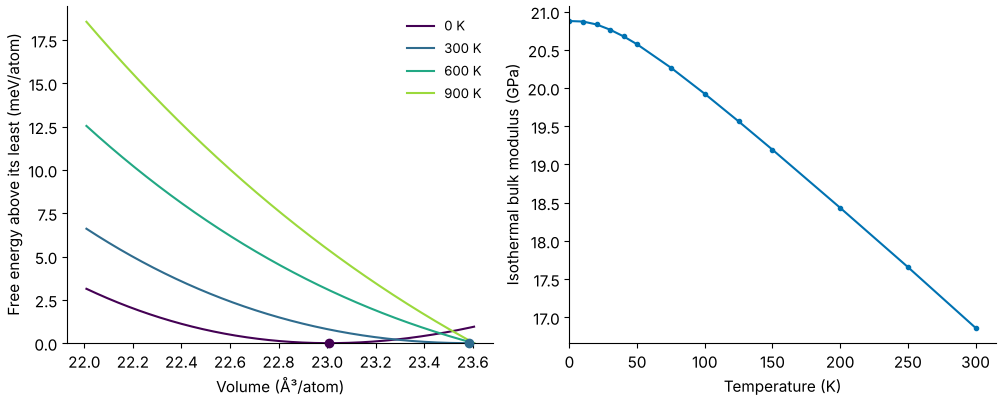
The fitted quasi-harmonic free energy of S5 against volume, each curve measured from its own lowest value, with a dot on each minimum that lies inside the range (left). The bulk modulus is the curvature at the minimum (right).

#### Error bars

The first-order calculation was repeated with a supercell of 720 atoms, a mesh of 8×8×4 and strains of ±1.0%. Its lowest mode is 0.15 THz. At 300 K the two runs give the following.

| Run | α along a (10⁻⁶/K) | along b | along c | α volume | γ = αBV/Cv | Static B (GPa) | Cp (J/(K mol of atoms)) | Entropy (J/(K mol of atoms)) |
| --- | --- | --- | --- | --- | --- | --- | --- | --- |
| Main | 18.66 | 43.63 | 28.65 | 91.38 | 1.13 | 21.41 | 24.51 | 41.09 |
| Repeated | 18.40 | 43.14 | 27.86 | 89.92 | 1.11 | 21.43 | 24.48 | 41.10 |

The fit over volume was repeated without an outer volume.

| Fit | B (GPa) | α volume (10⁻⁶/K) |
| --- | --- | --- |
| All volumes | 16.86 | 120.28 |
| Without the smallest | 16.48 | 124.38 |

The potential was tested against r²SCAN+rVV10 in a cell of 30 atoms of S5, at rest and with every atom moved at random by about 0.06 Å along each axis, one way and then the opposite way. The part of the forces that changes sign is harmonic, and the part that keeps its sign is anharmonic.

| Part | DFT's rms force (eV/Å) | The potential's over DFT's, by least squares | Rms miss |
| --- | --- | --- | --- |
| Harmonic | 0.3894 | 1.06 | 9% |
| Anharmonic | 0.1134 | 1.02 | 5% |

Scaling each set of constants to match DFT gives a further row. The expansion goes as the cubic constants over the square of the harmonic ones, γ as their plain ratio, B as the harmonic ones, and the entropy as −1.5R times their logarithm.

| Value | Source | Arithmetic | Change |
| --- | --- | --- | --- |
| Volume expansion, first order (10⁻⁶/K) | supercell, mesh and strain | 89.92 − 91.38 | −1.46 |
| Volume expansion, first order (10⁻⁶/K) | the two theories | 120.28 − 91.38 | 28.90 |
| Volume expansion, first order (10⁻⁶/K) | the potential against DFT | 91.38 × (1.06²/1.02 − 1) | 9.28 |
| Volume expansion, quasi-harmonic over volume (10⁻⁶/K) | the two theories | 91.38 − 120.28 | −28.90 |
| Volume expansion, quasi-harmonic over volume (10⁻⁶/K) | the fit's range | 124.38 − 120.28 | 4.10 |
| Volume expansion, quasi-harmonic over volume (10⁻⁶/K) | the potential against DFT | 120.28 × (1.06²/1.02 − 1) | 12.22 |
| Grüneisen parameter, αBV/Cv | supercell, mesh and strain | 1.11 − 1.13 | −0.02 |
| Grüneisen parameter, αBV/Cv | the two theories | 28.90 × 0.0124, which is BV/Cv in 10⁶ K | 0.36 |
| Grüneisen parameter, αBV/Cv | the potential against DFT | 1.13 × (1.06/1.02 − 1) | 0.04 |
| Cp (J/(K mol of atoms)) | supercell, mesh and strain | 24.48 − 24.51 | −0.03 |
| Cp (J/(K mol of atoms)) | the expansion's bar | 2 × 30.39/91.38 × 0.78, which is Cp − Cv | 0.52 |
| Vibrational entropy (J/(K mol of atoms)) | supercell, mesh and strain | 41.10 − 41.09 | 0.01 |
| Vibrational entropy (J/(K mol of atoms)) | the potential against DFT | 1.5R × ln 1.06 | 0.73 |
| Static bulk modulus (GPa) | supercell, mesh and strain | 21.43 − 21.41 | 0.02 |
| Static bulk modulus (GPa) | the potential against DFT | 21.41 × (1/1.06 − 1) | −1.21 |
| Bulk modulus, quasi-harmonic over volume (GPa) | the fit's range | 16.48 − 16.86 | −0.38 |
| Bulk modulus, quasi-harmonic over volume (GPa) | the potential against DFT | 16.86 × (1/1.06 − 1) | −0.95 |

A value's bar is the root of the sum of the squares of its changes, and at least one in the last place that is printed.

### The polymorph's values

| At 300 K | Value | Error bar | The bar covers |
| --- | --- | --- | --- |
| Volume expansion, first order (10⁻⁶/K) | 91.4 | ±30.4 | supercell, mesh and strain; the two theories; the potential against DFT |
| Volume expansion, quasi-harmonic over volume (10⁻⁶/K) | 120.3 | ±31.6 | the two theories; the fit's range; the potential against DFT |
| Grüneisen parameter, αBV/Cv | 1.13 | ±0.36 | supercell, mesh and strain; the two theories; the potential against DFT |
| Cp (J/(K mol of atoms)) | 24.51 | ±0.52 | supercell, mesh and strain; the expansion's bar |
| Vibrational entropy (J/(K mol of atoms)) | 41.09 | ±0.73 | supercell, mesh and strain; the potential against DFT |
| Static bulk modulus (GPa) | 21.4 | ±1.2 | supercell, mesh and strain; the potential against DFT |
| Bulk modulus, quasi-harmonic over volume (GPa) | 16.9 | ±1.0 | the fit's range; the potential against DFT |
| Cp (J/(g K)) | 0.517 | ±0.011 | supercell, mesh and strain; the expansion's bar |
| Debye temperature of the hot limit, from the mean square frequency (K) | 305 | not calculated | nothing |

The linear expansion of S5 at 300 K, to first order and in 10⁻⁶/K, is:

| Run | Along a | Along b | Along c | Least principal value | Middle | Greatest |
| --- | --- | --- | --- | --- | --- | --- |
| Main | 18.7 | 43.6 | 28.6 | 14.3 | 22.0 | 55.1 |
| Repeated with other settings | 18.4 | 43.1 | 27.9 | 15.9 | 22.8 | 51.2 |

As a test, six supercells were drawn from the harmonic phonons' own distribution of displacements, with zero-point motion. This is the rms force that the harmonic constants miss in them, as a share of the whole, at the first of 100, 300 and 600 K where it passes 40%. The test's supercell is smaller than the phonons', and has harmonic constants of its own. A large share need not shift an element's mean frequency much.

| T (K) | All atoms of S5 | Na | Cl | Cu | Te |
| --- | --- | --- | --- | --- | --- |
| 300 | 58% | 51% | 56% | 67% | 30% |

No bar covers anharmonicity beyond the quasi-harmonic level or the functional's error. The test against DFT enters only as overall ratios of the forces in a fixed cell, and strains nothing, so the potential's error can be far over these bars, most of all in the bulk modulus. For these phonons DFT's structure of S5 was relaxed afresh in the learned potential, which changed it by 3.4% in volume and up to 0.41 Å in an atom's place. The phonons are those of the result, which can differ from the search's structure too. In S5 58% of the rms force at 300 K isn't harmonic, so its values at that temperature and above are rough. No separate long-range electric term is added to the phonons, so the splitting of longitudinal from transverse optical modes is missing at Γ and rough near it. Values above room temperature assume that the phase survives.

## Thermal conductivity of the lattice of polymorph S5

The phonons here are calculated in the learned interatomic potential that was used for the structure search.

Phonons carry heat in two ways. Each mode travels as a particle until it is scattered, which gives κ = Σ c·v·v·τ/V from its heat capacity c, group velocity v and lifetime τ. Where branches lie closer together than their widths, heat also passes between them like a wave. That second part, the coherence, comes from the terms of the Green–Kubo formula that join two different branches at one wave vector, each weighted by a Lorentzian of their difference in frequency with the sum of their widths. It is negligible in simple crystals, but its share grows with temperature, and it can dominate in large or soft cells. Both need the modes' widths, and so the cubic part of the energy.

### Polymorph S5

The structure (30 atoms in the primitive cell) is at rest in the potential, and its harmonic constants come from a supercell of 1950 atoms.

#### How anharmonic it is

Six supercells were drawn at each temperature from the harmonic phonons' own distribution of displacements, with zero-point motion and without modes under 0.3 THz. The measure is the rms of the force that the harmonic constants miss, over the rms of the whole force. The test's supercell is smaller than the phonons', and has harmonic constants of its own. Perturbation theory is taken here to be rough where that passes 0.4.

| T (K) | All atoms | Na | Cl | Cu | Te |
| --- | --- | --- | --- | --- | --- |
| 100 | 0.306 | 0.337 | 0.287 | 0.369 | 0.218 |
| 300 | 0.581 | 0.512 | 0.564 | 0.671 | 0.297 |
| 600 | 0.832 | 0.883 | 0.814 | 0.896 | 0.466 |

#### Third-order force constants

Each atom of the primitive cell was moved by ±0.03 Å along each axis, together with each atom within 6.05 Å of it, in a supercell of 120 atoms. That took 43,488 supercells. From the force F on a third atom, Φ = −[F(+,+) − F(+,−) − F(−,+) + F(−,−)]/(4h²), where h is the step. The constants were kept for the 23,826 ordered sets of three atoms, the first in the primitive cell, that all lie within that range of one another. They should not depend on the order of the three, and averaging over the orders changed them by 1.19%. They should also sum to zero over any one atom, since moving the whole crystal costs nothing. The cut-off breaks that rule slightly, and restoring it changed them by 1.29%.

#### Widths

A mode decays into two others, or merges with one, at a rate given by the golden rule, and its width is that rate over 2π. The sum runs over a mesh of 196 wave vectors, of which 99 are distinct, with tetrahedra for the conservation of energy. Natural isotopes add a width that doesn't depend on temperature. Widths here are full widths in THz, and a lifetime is τ = 1/(2π × width). These are the optical modes at Γ. The rule fails for a mode that is wider than its frequency, and overstates the isotopes' width in a flat branch. No separate long-range electric term is added to the phonons, so the splitting of longitudinal from transverse optical modes is missing at Γ and rough near it.

| Mode | THz | Width at 100 K | 300 K | 600 K | From isotopes | Lifetime at 300 K (ps) |
| --- | --- | --- | --- | --- | --- | --- |
| 4 | 0.60 | 0.0415 | 0.1344 | 0.2711 | 0.0000 | 1.18 |
| 5 | 0.75 | 0.0698 | 0.2262 | 0.4561 | 0.0000 | 0.704 |
| 6 | 0.86 | 0.0837 | 0.2846 | 0.5773 | 0.0002 | 0.559 |
| 7 | 1.03 | 0.0723 | 0.2496 | 0.5073 | 0.0004 | 0.637 |
| 8 | 1.07 | 0.0648 | 0.2164 | 0.4380 | 0.0003 | 0.735 |
| 9 | 1.11 | 0.0656 | 0.2210 | 0.4477 | 0.0003 | 0.719 |
| 10 | 1.19 | 0.0331 | 0.1121 | 0.2273 | 0.0004 | 1.41 |
| 11 | 1.20 | 0.0639 | 0.2150 | 0.4353 | 0.0004 | 0.739 |
| 12 | 1.27 | 0.0640 | 0.2083 | 0.4202 | 0.0003 | 0.763 |
| 13 | 1.35 | 0.0388 | 0.1286 | 0.2600 | 0.0010 | 1.23 |
| 14 | 1.40 | 0.0532 | 0.1837 | 0.3735 | 0.0005 | 0.864 |
| 15 | 1.43 | 0.0310 | 0.1022 | 0.2065 | 0.0003 | 1.55 |
| 16 | 1.50 | 0.0522 | 0.1706 | 0.3445 | 0.0006 | 0.929 |
| 17 | 1.57 | 0.0638 | 0.2047 | 0.4123 | 0.0015 | 0.772 |
| 18 | 1.60 | 0.0592 | 0.1893 | 0.3814 | 0.0007 | 0.837 |
| 19 | 1.69 | 0.1175 | 0.3729 | 0.7504 | 0.0008 | 0.426 |
| 20 | 1.71 | 0.0807 | 0.2655 | 0.5368 | 0.0004 | 0.599 |
| 21 | 1.79 | 0.0613 | 0.2009 | 0.4058 | 0.0004 | 0.791 |
| 22 | 1.84 | 0.1153 | 0.3710 | 0.7479 | 0.0004 | 0.429 |
| 23 | 1.97 | 0.0820 | 0.2594 | 0.5219 | 0.0015 | 0.610 |
| 24 | 2.03 | 0.0774 | 0.2449 | 0.4928 | 0.0008 | 0.648 |
| 25 | 2.10 | 0.0852 | 0.2741 | 0.5527 | 0.0012 | 0.578 |
| 26 | 2.10 | 0.1019 | 0.3265 | 0.6581 | 0.0011 | 0.486 |
| 27 | 2.14 | 0.1666 | 0.5166 | 1.0374 | 0.0012 | 0.307 |
| 28 | 2.25 | 0.0931 | 0.2941 | 0.5917 | 0.0011 | 0.539 |
| 29 | 2.32 | 0.1018 | 0.3203 | 0.6442 | 0.0009 | 0.496 |
| 30 | 2.42 | 0.2173 | 0.6748 | 1.3551 | 0.0005 | 0.236 |
| 31 | 2.49 | 0.1188 | 0.3806 | 0.7670 | 0.0014 | 0.417 |
| 32 | 2.56 | 0.1367 | 0.4300 | 0.8650 | 0.0020 | 0.368 |
| 33 | 2.64 | 0.1116 | 0.3572 | 0.7200 | 0.0020 | 0.443 |
| 34 | 2.72 | 0.1010 | 0.3229 | 0.6506 | 0.0009 | 0.492 |
| 35 | 2.73 | 0.1656 | 0.5152 | 1.0351 | 0.0009 | 0.308 |
| 36 | 2.81 | 0.2193 | 0.6939 | 1.3971 | 0.0010 | 0.229 |
| 37 | 2.92 | 0.1172 | 0.3664 | 0.7365 | 0.0043 | 0.429 |
| 38 | 3.02 | 0.1627 | 0.5037 | 1.0113 | 0.0035 | 0.314 |
| 39 | 3.14 | 0.2357 | 0.7275 | 1.4601 | 0.0030 | 0.218 |
| 40 | 3.17 | 0.1491 | 0.4619 | 0.9278 | 0.0044 | 0.341 |
| 41 | 3.36 | 0.1685 | 0.5277 | 1.0608 | 0.0017 | 0.301 |
| 42 | 3.44 | 0.1835 | 0.5660 | 1.1362 | 0.0031 | 0.280 |
| 43 | 3.50 | 0.2356 | 0.7241 | 1.4530 | 0.0025 | 0.219 |
| 44 | 3.70 | 0.1912 | 0.6081 | 1.2248 | 0.0032 | 0.260 |
| 45 | 3.97 | 0.2920 | 0.9147 | 1.8399 | 0.0039 | 0.173 |
| 46 | 4.03 | 0.2954 | 0.9194 | 1.8473 | 0.0039 | 0.172 |
| 47 | 4.06 | 0.1906 | 0.5968 | 1.1999 | 0.0047 | 0.265 |
| 48 | 4.16 | 0.2749 | 0.8629 | 1.7352 | 0.0057 | 0.183 |
| 49 | 4.24 | 0.3626 | 1.1612 | 2.3396 | 0.0070 | 0.136 |
| 50 | 4.30 | 0.2823 | 0.8675 | 1.7410 | 0.0039 | 0.183 |
| 51 | 4.45 | 0.2330 | 0.7180 | 1.4414 | 0.0026 | 0.221 |
| 52 | 4.57 | 0.2635 | 0.8027 | 1.6092 | 0.0027 | 0.198 |
| 53 | 4.68 | 0.1983 | 0.6136 | 1.2326 | 0.0034 | 0.258 |
| 54 | 4.78 | 0.2079 | 0.6418 | 1.2887 | 0.0072 | 0.245 |
| 55 | 4.88 | 0.2201 | 0.6617 | 1.3248 | 0.0047 | 0.239 |
| 56 | 4.91 | 0.2952 | 0.8681 | 1.7338 | 0.0035 | 0.183 |
| 57 | 4.95 | 0.2169 | 0.6637 | 1.3317 | 0.0018 | 0.239 |
| 58 | 5.09 | 0.2087 | 0.6385 | 1.2811 | 0.0036 | 0.248 |
| 59 | 5.16 | 0.2877 | 0.8643 | 1.7306 | 0.0035 | 0.183 |
| 60 | 5.21 | 0.2922 | 0.8839 | 1.7711 | 0.0054 | 0.179 |
| 61 | 5.24 | 0.4667 | 1.3783 | 2.7545 | 0.0092 | 0.115 |
| 62 | 5.42 | 0.2871 | 0.8499 | 1.6988 | 0.0032 | 0.187 |
| 63 | 5.53 | 0.3610 | 1.1219 | 2.2541 | 0.0111 | 0.140 |
| 64 | 5.57 | 0.3894 | 1.1877 | 2.3816 | 0.0017 | 0.134 |
| 65 | 5.71 | 0.3038 | 0.9129 | 1.8280 | 0.0091 | 0.173 |
| 66 | 5.75 | 0.3219 | 0.9425 | 1.8822 | 0.0024 | 0.168 |
| 67 | 5.91 | 0.2469 | 0.7370 | 1.4748 | 0.0140 | 0.212 |
| 68 | 6.00 | 0.2493 | 0.7340 | 1.4665 | 0.0114 | 0.214 |
| 69 | 6.04 | 0.3497 | 1.0316 | 2.0615 | 0.0138 | 0.152 |
| 70 | 6.16 | 0.3201 | 0.9351 | 1.8667 | 0.0072 | 0.169 |
| 71 | 6.24 | 0.3848 | 1.1050 | 2.2016 | 0.0168 | 0.142 |
| 72 | 6.33 | 0.3374 | 1.0065 | 2.0136 | 0.0119 | 0.156 |
| 73 | 6.43 | 0.4434 | 1.2464 | 2.4769 | 0.0150 | 0.126 |
| 74 | 6.65 | 0.3898 | 1.0771 | 2.1364 | 0.0002 | 0.148 |
| 75 | 6.77 | 0.5230 | 1.5171 | 3.0257 | 0.0351 | 0.103 |
| 76 | 6.86 | 0.2542 | 0.6991 | 1.3857 | 0.0149 | 0.223 |
| 77 | 7.02 | 0.3920 | 1.0737 | 2.1271 | 0.0265 | 0.145 |
| 78 | 7.17 | 0.3965 | 1.0902 | 2.1607 | 0.1080 | 0.133 |
| 79 | 7.31 | 0.3839 | 1.0732 | 2.1315 | 0.0360 | 0.143 |
| 80 | 7.38 | 0.3146 | 0.8976 | 1.7869 | 0.0163 | 0.174 |
| 81 | 7.71 | 0.5119 | 1.4257 | 2.8295 | 0.0228 | 0.110 |
| 82 | 7.78 | 0.6637 | 1.8302 | 3.6274 | 0.0370 | 0.0852 |
| 83 | 7.96 | 0.2492 | 0.6545 | 1.2903 | 0.1285 | 0.203 |
| 84 | 8.29 | 0.1871 | 0.4774 | 0.9378 | 0.0859 | 0.283 |
| 85 | 8.41 | 0.1981 | 0.5030 | 0.9874 | 0.2940 | 0.200 |
| 86 | 8.66 | 0.2810 | 0.7082 | 1.3887 | 0.0412 | 0.212 |
| 87 | 8.91 | 0.1270 | 0.3100 | 0.6058 | 0.1849 | 0.322 |
| 88 | 9.66 | 0.1234 | 0.2982 | 0.5813 | the rule fails | none |
| 89 | 11.18 | 0.0291 | 0.0631 | 0.1210 | 0.0000 | 2.52 |
| 90 | 11.43 | 0.0201 | 0.0426 | 0.0815 | 0.0000 | 3.73 |

Over the whole mesh at 300 K, with the branches numbered by frequency and the means weighted by heat capacity:

| Branch | Mean THz | Heat capacity (kJ/(m³ K)) | Mean speed (km/s) | Mean width (THz) | Particle conductivity (mW/(m K)) |
| --- | --- | --- | --- | --- | --- |
| 1 | 0.64 | 20.1 | 0.774 | 0.1233 | 17.6 |
| 2 | 0.71 | 20.1 | 0.724 | 0.1166 | 20.0 |
| 3 | 0.81 | 20.0 | 0.544 | 0.1478 | 5.5 |
| 4 | 0.88 | 20.1 | 0.552 | 0.1498 | 6.1 |
| 5 | 0.96 | 20.1 | 0.405 | 0.1730 | 2.1 |
| 6 | 1.02 | 20.1 | 0.309 | 0.1774 | 1.0 |
| 7 | 1.08 | 20.1 | 0.278 | 0.1679 | 0.7 |
| 8 | 1.13 | 20.1 | 0.241 | 0.1647 | 0.5 |
| 9 | 1.18 | 20.1 | 0.213 | 0.1622 | 0.4 |
| 10 | 1.22 | 20.1 | 0.213 | 0.1544 | 0.4 |
| 11 | 1.27 | 20.1 | 0.210 | 0.1398 | 0.4 |
| 12 | 1.31 | 20.1 | 0.202 | 0.1401 | 0.4 |
| 13 | 1.36 | 20.1 | 0.219 | 0.1463 | 0.4 |
| 14 | 1.41 | 20.1 | 0.214 | 0.1505 | 0.4 |
| 15 | 1.48 | 20.1 | 0.221 | 0.1717 | 0.4 |
| 16 | 1.53 | 20.1 | 0.218 | 0.1971 | 0.3 |
| 17 | 1.58 | 20.1 | 0.223 | 0.2240 | 0.3 |
| 18 | 1.63 | 20.1 | 0.220 | 0.2216 | 0.3 |
| 19 | 1.68 | 20.1 | 0.210 | 0.2308 | 0.2 |
| 20 | 1.74 | 20.0 | 0.232 | 0.2753 | 0.3 |
| 21 | 1.80 | 20.0 | 0.223 | 0.3034 | 0.2 |
| 22 | 1.87 | 20.0 | 0.271 | 0.3005 | 0.3 |
| 23 | 1.93 | 20.0 | 0.249 | 0.3059 | 0.3 |
| 24 | 1.99 | 20.0 | 0.227 | 0.2917 | 0.2 |
| 25 | 2.05 | 20.0 | 0.210 | 0.3177 | 0.2 |
| 26 | 2.11 | 20.0 | 0.237 | 0.3576 | 0.2 |
| 27 | 2.16 | 20.0 | 0.223 | 0.3558 | 0.2 |
| 28 | 2.24 | 20.0 | 0.247 | 0.3937 | 0.2 |
| 29 | 2.31 | 19.9 | 0.292 | 0.4209 | 0.3 |
| 30 | 2.39 | 19.9 | 0.304 | 0.4253 | 0.3 |
| 31 | 2.46 | 19.9 | 0.298 | 0.4107 | 0.3 |
| 32 | 2.52 | 19.9 | 0.287 | 0.4267 | 0.3 |
| 33 | 2.60 | 19.9 | 0.287 | 0.4687 | 0.2 |
| 34 | 2.67 | 19.9 | 0.291 | 0.4565 | 0.2 |
| 35 | 2.75 | 19.9 | 0.258 | 0.4650 | 0.2 |
| 36 | 2.81 | 19.8 | 0.305 | 0.4531 | 0.3 |
| 37 | 2.92 | 19.8 | 0.293 | 0.4315 | 0.3 |
| 38 | 3.01 | 19.8 | 0.285 | 0.5059 | 0.2 |
| 39 | 3.12 | 19.8 | 0.323 | 0.5314 | 0.2 |
| 40 | 3.22 | 19.7 | 0.313 | 0.5318 | 0.2 |
| 41 | 3.33 | 19.7 | 0.277 | 0.5545 | 0.2 |
| 42 | 3.43 | 19.7 | 0.314 | 0.6401 | 0.2 |
| 43 | 3.53 | 19.7 | 0.280 | 0.6689 | 0.2 |
| 44 | 3.74 | 19.6 | 0.361 | 0.6468 | 0.3 |
| 45 | 3.87 | 19.5 | 0.281 | 0.7706 | 0.1 |
| 46 | 4.00 | 19.5 | 0.242 | 0.9484 | 0.1 |
| 47 | 4.09 | 19.5 | 0.265 | 0.8959 | 0.1 |
| 48 | 4.18 | 19.4 | 0.268 | 0.9077 | 0.1 |
| 49 | 4.27 | 19.4 | 0.268 | 0.9041 | 0.1 |
| 50 | 4.36 | 19.4 | 0.291 | 0.8429 | 0.1 |
| 51 | 4.47 | 19.3 | 0.240 | 0.8314 | 0.1 |
| 52 | 4.57 | 19.3 | 0.300 | 0.7513 | 0.2 |
| 53 | 4.67 | 19.3 | 0.303 | 0.6999 | 0.2 |
| 54 | 4.77 | 19.2 | 0.231 | 0.6501 | 0.1 |
| 55 | 4.85 | 19.2 | 0.219 | 0.6320 | 0.1 |
| 56 | 4.93 | 19.2 | 0.195 | 0.7374 | 0.1 |
| 57 | 5.02 | 19.1 | 0.216 | 0.8469 | 0.1 |
| 58 | 5.10 | 19.1 | 0.206 | 0.8623 | 0.1 |
| 59 | 5.19 | 19.1 | 0.226 | 0.9467 | 0.1 |
| 60 | 5.26 | 19.0 | 0.227 | 0.9505 | 0.1 |
| 61 | 5.33 | 19.0 | 0.220 | 0.9710 | 0.1 |
| 62 | 5.44 | 19.0 | 0.281 | 1.0299 | 0.1 |
| 63 | 5.52 | 18.9 | 0.277 | 1.0504 | 0.1 |
| 64 | 5.62 | 18.9 | 0.268 | 1.0313 | 0.1 |
| 65 | 5.71 | 18.8 | 0.210 | 0.9948 | 0.1 |
| 66 | 5.80 | 18.8 | 0.305 | 0.9420 | 0.1 |
| 67 | 5.91 | 18.7 | 0.320 | 0.9851 | 0.1 |
| 68 | 6.02 | 18.7 | 0.267 | 1.1370 | 0.1 |
| 69 | 6.13 | 18.6 | 0.266 | 0.9225 | 0.1 |
| 70 | 6.24 | 18.6 | 0.288 | 0.9141 | 0.1 |
| 71 | 6.34 | 18.5 | 0.315 | 0.9116 | 0.1 |
| 72 | 6.44 | 18.5 | 0.278 | 1.0884 | 0.1 |
| 73 | 6.54 | 18.4 | 0.397 | 1.0903 | 0.2 |
| 74 | 6.72 | 18.3 | 0.233 | 1.3720 | 0.1 |
| 75 | 6.80 | 18.3 | 0.269 | 1.5445 | 0.1 |
| 76 | 6.95 | 18.2 | 0.235 | 1.1760 | 0.1 |
| 77 | 7.06 | 18.2 | 0.224 | 1.0825 | 0.1 |
| 78 | 7.17 | 18.1 | 0.223 | 1.1417 | 0.1 |
| 79 | 7.25 | 18.1 | 0.267 | 1.1313 | 0.1 |
| 80 | 7.42 | 18.0 | 0.493 | 0.7531 | 0.5 |
| 81 | 7.74 | 17.8 | 0.139 | 0.8876 | 0.0 |
| 82 | 7.86 | 17.7 | 0.234 | 1.6184 | 0.0 |
| 83 | 7.97 | 17.7 | 0.150 | 0.9895 | 0.0 |
| 84 | 8.24 | 17.5 | 0.261 | 0.6644 | 0.1 |
| 85 | 8.38 | 17.4 | 0.134 | 0.7794 | 0.0 |
| 86 | 8.59 | 17.3 | 0.186 | 0.8569 | 0.0 |
| 87 | 8.87 | 17.1 | 0.287 | 0.5584 | 0.2 |
| 88 | 9.66 | 16.6 | 0.054 | the rule fails | 0.0 |
| 89 | 11.23 | 15.5 | 0.122 | 0.3498 | 0.1 |
| 90 | 11.49 | 15.3 | 0.148 | 0.3067 | 0.1 |

The heat capacity comes to 1.73 MJ/(m³ K), and the last column to 0.0679 W/(m K). The mean mode moves at 0.27 km/s and has a width of 0.62 THz, against a mean spacing between branches of 11.54/90 = 0.13 THz. Weighted by the particle conductivity, the median speed is 1.31 km/s, the median lifetime 2.7 ps and the median mean free path 3.0 nm.

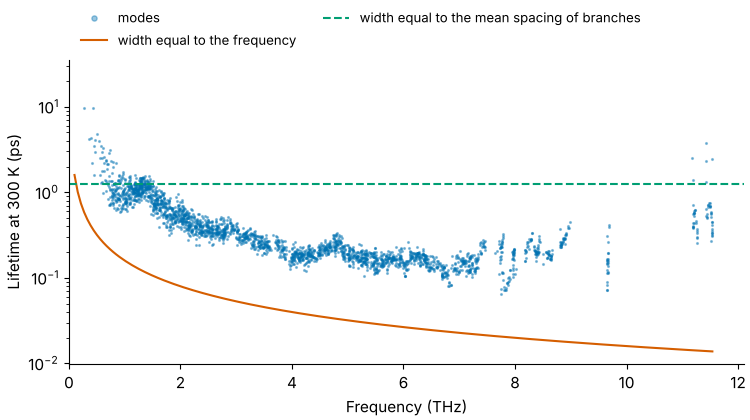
The lifetimes at 300 K of 2,500 modes of S5, picked at random from the mesh's distinct wave vectors. Modes below the dashed line overlap their neighbours, as do some above it where branches crowd. Below the solid line a mode would hardly oscillate, and none of those drawn lies there. The short lifetimes in flat branches from 9.7 THz up are probably artefacts of the rule for isotopes, which fails there.

#### The conductivity

Conductivities are in W/(m K). x, y and z are the Cartesian axes in which the conventional cell's unit vectors are a = (1.000, 0.000, 0.000), b = (−0.077, 0.997, 0.000), c = (−0.016, −0.039, 0.999).

| T (K) | xx | yy | zz | yz | xz | xy | Mean as particles | Mean between branches | Mean in total | Width ÷ frequency, capped at 100%, mean by heat capacity |
| --- | --- | --- | --- | --- | --- | --- | --- | --- | --- | --- |
| 50 | 0.613 | 0.567 | 0.534 | 0.024 | −0.009 | 0.012 | 0.475 | 0.096 | 0.571 | 2.2% |
| 100 | 0.448 | 0.370 | 0.422 | 0.009 | −0.007 | 0.028 | 0.211 | 0.202 | 0.414 | 5.1% |
| 150 | 0.428 | 0.332 | 0.413 | 0.004 | −0.005 | 0.034 | 0.137 | 0.254 | 0.391 | 7.7% |
| 200 | 0.423 | 0.317 | 0.411 | 0.001 | −0.004 | 0.037 | 0.102 | 0.281 | 0.384 | 10.3% |
| 300 | 0.423 | 0.304 | 0.410 | −0.002 | −0.003 | 0.041 | 0.068 | 0.311 | 0.379 | 15.5% |
| 400 | 0.427 | 0.298 | 0.410 | −0.004 | −0.003 | 0.042 | 0.051 | 0.327 | 0.378 | 20.6% |
| 500 | 0.432 | 0.296 | 0.411 | −0.006 | −0.003 | 0.044 | 0.041 | 0.339 | 0.380 | 25.7% |
| 600 | 0.437 | 0.295 | 0.412 | −0.008 | −0.002 | 0.045 | 0.034 | 0.348 | 0.382 | 30.8% |
| 750 | 0.446 | 0.295 | 0.413 | −0.011 | −0.002 | 0.047 | 0.027 | 0.357 | 0.385 | 38.5% |
| 900 | 0.453 | 0.295 | 0.414 | −0.013 | −0.001 | 0.049 | 0.023 | 0.365 | 0.388 | 46.2% |

At 300 K the principal values are 0.291, 0.409 and 0.436, and the terms between branches give 82% of the mean. From 300 to 600 K the mean goes as T to the power 0.01, where particles with a classical heat capacity would give −1. The value at 50 K hangs on few modes, and is the least sure.

With the heat capacity C, the mean conductivity gives the diffusivity κ/C, which sets how fast a change of temperature spreads, and the effusivity √(κC), which sets how much heat a surface takes up.

| T (K) | κ (W/(m K)) | C (MJ/(m³ K)) | Diffusivity (mm²/s) | Effusivity (W √s/(m² K)) |
| --- | --- | --- | --- | --- |
| 100 | 0.414 | 1.28 | 0.322 | 730 |
| 300 | 0.379 | 1.73 | 0.219 | 810 |
| 600 | 0.382 | 1.79 | 0.213 | 830 |

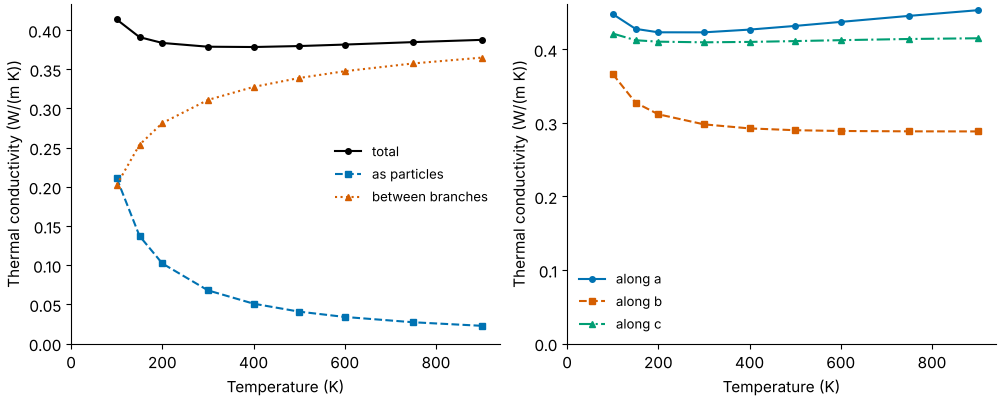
The lattice's thermal conductivity of S5, from the first run (on a mesh, with Lorentzian lines), as the mean over directions with its two parts (left), and in total along the conventional cell's axes (right).

#### Which phonons carry it

| Frequency (THz) | Particle conductivity at 300 K (mW/(m K)) |
| --- | --- |
| 0.00 to 0.58 | 31.2 |
| 0.58 to 1.15 | 22.2 |
| 1.15 to 1.73 | 4.2 |
| 1.73 to 2.31 | 2.1 |
| 2.31 to 2.89 | 1.9 |
| 2.89 to 3.46 | 1.3 |
| 3.46 to 4.04 | 0.6 |
| 4.04 to 4.62 | 0.7 |
| 4.62 to 5.19 | 0.6 |
| 5.19 to 5.77 | 0.5 |
| 5.77 to 6.35 | 0.6 |
| 6.35 to 6.92 | 0.5 |
| 6.92 to 7.50 | 0.6 |
| 7.50 to 8.08 | 0.3 |
| 8.08 to 8.66 | 0.2 |
| 8.66 to 9.23 | 0.2 |
| 9.23 to 9.81 | 0.0 |
| 9.81 to 10.39 | 0.0 |
| 10.39 to 10.96 | 0.0 |
| 10.96 to 11.54 | 0.1 |

| Mean free path up to (nm) | Share of the particle conductivity |
| --- | --- |
| 0.030 | 0.4% |
| 0.060 | 2.6% |
| 0.12 | 8.3% |
| 0.24 | 16.9% |
| 0.48 | 24.3% |
| 0.96 | 31.1% |
| 1.9 | 38.6% |
| 3.9 | 53.1% |
| 7.7 | 63.6% |
| 15 | 87.4% |

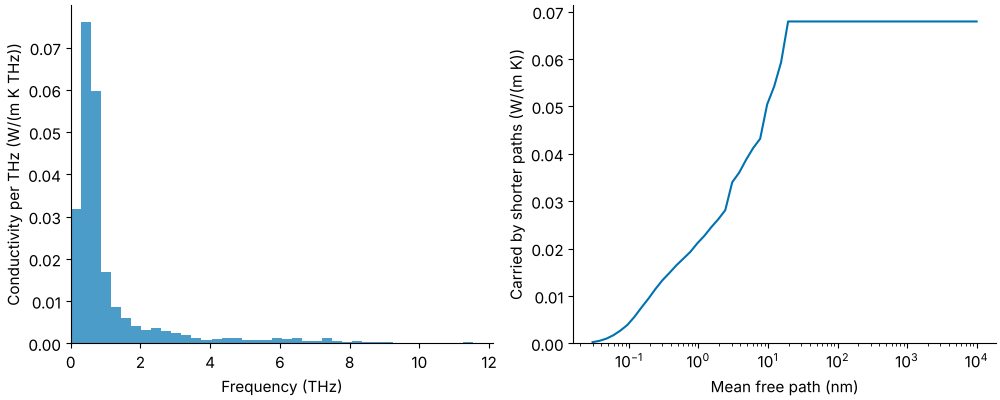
Which phonons of S5 carry the particle part of the conductivity at 300 K, by frequency (left) and accumulated over mean free path (right). Half of it comes from under 0.6 THz, and half from paths shorter than 3.0 nm.

Walls a distance L apart add a rate of about v/L to each mode. This is the mean conductivity with them, taking the terms between branches as unchanged, beside that of an isotopically pure crystal.

| T (K) | Large crystal | L = 10 nm | L = 30 nm | L = 100 nm | L = 1,000 nm | No isotopes |
| --- | --- | --- | --- | --- | --- | --- |
| 100 | 0.414 | 0.308 | 0.347 | 0.382 | 0.409 | 0.415 |
| 300 | 0.379 | 0.359 | 0.369 | 0.375 | 0.378 | 0.380 |
| 600 | 0.382 | 0.375 | 0.379 | 0.381 | 0.381 | 0.382 |

#### Convergence

At 300 K, as means over directions in W/(m K):

| Run | Wave vectors | Range of the constants (Å) | As particles | Between branches | Total |
| --- | --- | --- | --- | --- | --- |
| Main | 196 | 6.05 | 0.068 | 0.311 | 0.379 |
| Coarser mesh | 75 | 6.05 | 0.056 | 0.308 | 0.363 |
| Coarser mesh and shorter range | 75 | 4.97 | 0.058 | 0.307 | 0.366 |

The bar below also uses the test against r²SCAN+rVV10 that was made for the thermal expansion, in which the potential's harmonic forces were 1.06 times DFT's, and its anharmonic ones 1.02 times.

The runs' differences give an error bar on the mean at 300 K. Where the finer mesh gives more, what a mesh misses is taken to go as its spacing. The particle part goes as the harmonic constants to the power 3.5, over the square of the cubic ones, and the coherence roughly as the root of the harmonic ones. Scaling each set to match DFT's forces gives the last two rows.

| Source | Arithmetic | Change (W/(m K)) |
| --- | --- | --- |
| Mesh, carried on to an endless one | (0.379 − 0.363)/(∛(196/75) − 1) | 0.042 |
| Range of the constants | 0.366 − 0.363 | 0.003 |
| The potential against DFT, in the particle part | 0.068 × (1.02²/1.06^3.5 − 1) | −0.010 |
| The potential against DFT, in the coherence | 0.311 × (1/√1.06 − 1) | −0.009 |

The root of the sum of their squares is 0.044 W/(m K).

A finite mesh misses the longest sound waves, and relaxation times treat collisions that keep the crystal momentum as if they resisted the flow. Both tend to make the value too low, and leaving out four-phonon scattering and defects makes it too high.

### The polymorph's values

At 300 K the mean is 0.38 ± 0.04 W/(m K). That bar is the mean's alone, and covers the mesh and the range of the third-order constants, and the potential's difference from DFT. It doesn't cover the harmonic supercell's size, four-phonon scattering, the shift of frequencies with temperature or defects, which may matter more.

At 300 K S5 conducts 0.423, 0.298 and 0.410 W/(m K) along its conventional axes a, b and c. Half of its particle part comes from mean free paths under 3.0 nm, and grains of 30 nm would bring the mean down to 0.369 W/(m K).

In S5 the modes' widths at 300 K average 15% of their frequencies, counting none as over 100%, and modes wider than their frequency hold 0.0% of the heat capacity. The theory takes the widths to be small, so the value is far rougher than its bar. For these phonons DFT's structure of S5 was relaxed afresh in the learned potential, which changed it by 3.4% in volume and up to 0.41 Å in an atom's place. The phonons are those of the result, which can differ from the search's structure too. In S5 58% of the rms force at 300 K isn't harmonic, so its values at that temperature and above are rough. No separate long-range electric term is added to the phonons, so the splitting of longitudinal from transverse optical modes is missing at Γ and rough near it. The values are for a perfect crystal, and assume that the phase survives at each temperature.

The terms between branches here have Lorentzian lines, which overstate the pairs of modes that lie far apart in frequency. A rough test took the modes as damped oscillators instead, with 16 wave vectors, a small supercell and the widths found before. At 300 K it lowers the mean conductivity of S5 by 14%, or 17% in the worst direction. So the values with Lorentzians are probably too high by about that much, which their bars don't cover.

## Inelastic neutron scattering of polymorph S5

The phonons here are calculated in the learned interatomic potential that was used for the structure search.

A neutron that creates a phonon loses that phonon's energy, so the scattering at each momentum transfer Q maps the spectrum. For one mode of angular frequency ω and eigenvector e, the strength is |Σ b·exp(−Q·U·Q/2)·(Q·e)/√m|²·(n + 1)·ħ/(2ω). Σ runs over the primitive cell's N atoms, b is the natural element's coherent scattering length in pymatgen's table, U the atom's mean square displacement, m its mass and n the mode's occupation. The dynamical matrix is taken at Q with the atoms' positions in its phases, so e already holds the phase factor through which the atoms interfere. S(Q, E) is the sum of the strengths in an energy bin, averaged over the directions of Q, and divided by N and by the bin's width. Modes under 0.1 THz are left out.

### Polymorph S5

The phonons are the learned potential's, from a supercell of 1950 atoms. In each of 40 shells of Q, 0.25 1/Å thick, 100 vectors were drawn at random. The table gives S(Q, E) in thousandths of fm² per meV and atom, averaged over ranges of Q in 1/Å. Empty rows are skipped. Below the optical modes the scattering comes from few of the vectors, and is the least sure. Warming fills the low modes, but its thermal factor also weakens every one-phonon line, so the warm spectrum can lie under the cold one at high energies.

| Energy (meV) | 20 K, Q 0 to 2 | 20 K, Q 2 to 4 | 20 K, Q 4 to 6 | 20 K, Q 6 to 8 | 20 K, Q 8 to 10 | 300 K, Q 2 to 10 |
| --- | --- | --- | --- | --- | --- | --- |
| 0.0 to 1.2 | 4.9 | 67.9 | 126.0 | 209.2 | 354.6 | 643.4 |
| 1.2 to 2.5 | 6.1 | 109.3 | 221.8 | 339.1 | 577.0 | 733.2 |
| 2.5 to 3.7 | 20.0 | 275.3 | 585.8 | 1000.2 | 1519.0 | 1385.9 |
| 3.7 to 5.0 | 28.2 | 333.6 | 745.7 | 1279.6 | 1799.6 | 1353.4 |
| 5.0 to 6.2 | 25.7 | 282.4 | 604.7 | 1059.0 | 1537.2 | 944.5 |
| 6.2 to 7.4 | 17.4 | 203.1 | 455.7 | 761.8 | 1127.9 | 610.5 |
| 7.4 to 8.7 | 13.4 | 157.6 | 352.5 | 600.4 | 842.2 | 423.6 |
| 8.7 to 9.9 | 11.4 | 127.4 | 283.6 | 474.9 | 705.6 | 321.5 |
| 9.9 to 11.2 | 9.9 | 102.9 | 247.6 | 424.5 | 579.8 | 262.0 |
| 11.2 to 12.4 | 8.9 | 83.0 | 209.6 | 349.1 | 473.7 | 197.3 |
| 12.4 to 13.6 | 7.9 | 70.5 | 163.5 | 279.2 | 378.2 | 140.5 |
| 13.6 to 14.9 | 7.9 | 60.9 | 153.1 | 258.6 | 352.5 | 128.2 |
| 14.9 to 16.1 | 5.1 | 35.0 | 88.3 | 157.3 | 203.4 | 75.3 |
| 16.1 to 17.4 | 9.0 | 53.7 | 136.7 | 234.8 | 343.5 | 111.8 |
| 17.4 to 18.6 | 8.0 | 51.0 | 122.7 | 222.9 | 291.6 | 99.1 |
| 18.6 to 19.9 | 7.5 | 38.9 | 100.1 | 174.7 | 246.0 | 77.5 |
| 19.9 to 21.1 | 7.6 | 41.3 | 107.7 | 184.8 | 257.6 | 79.8 |
| 21.1 to 22.3 | 8.7 | 47.5 | 118.5 | 221.9 | 301.4 | 89.3 |
| 22.3 to 23.6 | 7.4 | 38.8 | 103.8 | 183.1 | 254.7 | 72.1 |
| 23.6 to 24.8 | 6.9 | 34.9 | 95.7 | 165.4 | 235.5 | 64.5 |
| 24.8 to 26.1 | 7.5 | 36.7 | 103.4 | 177.7 | 249.1 | 69.0 |
| 26.1 to 27.3 | 7.4 | 33.1 | 87.8 | 154.7 | 218.2 | 56.8 |
| 27.3 to 28.5 | 5.5 | 27.3 | 72.5 | 124.8 | 180.4 | 44.5 |
| 28.5 to 29.8 | 6.6 | 36.2 | 99.0 | 177.4 | 244.5 | 61.5 |
| 29.8 to 31.0 | 4.0 | 21.8 | 54.1 | 96.2 | 135.6 | 33.8 |
| 31.0 to 32.3 | 2.8 | 15.3 | 40.8 | 74.0 | 100.2 | 24.2 |
| 32.3 to 33.5 | 4.1 | 19.9 | 54.3 | 97.4 | 132.0 | 30.3 |
| 33.5 to 34.7 | 3.2 | 17.3 | 50.0 | 85.9 | 111.7 | 24.2 |
| 34.7 to 36.0 | 2.4 | 14.7 | 38.4 | 64.7 | 95.3 | 18.8 |
| 36.0 to 37.2 | 1.7 | 9.2 | 24.0 | 44.1 | 63.6 | 11.7 |
| 37.2 to 38.5 | 0.1 | 0.2 | 0.7 | 1.1 | 0.8 | 0.3 |
| 39.7 to 40.9 | 2.0 | 6.1 | 22.0 | 31.4 | 52.4 | 10.2 |
| 45.9 to 47.2 | 1.5 | 5.0 | 18.8 | 27.2 | 36.4 | 5.6 |
| 47.2 to 48.4 | 1.5 | 4.9 | 16.8 | 24.8 | 33.7 | 5.8 |

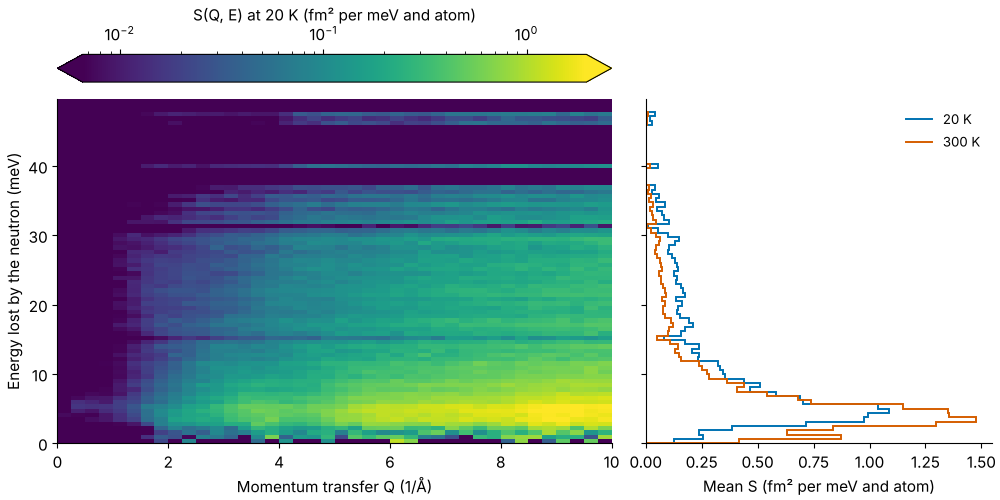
The coherent one-phonon scattering by a powder of S5 at 20 K (left, on a logarithmic scale), and its mean over Q from 2 to 10 1/Å at two temperatures (right). The speckle comes from sampling 100 vectors in each shell of Q.

These are the peaks of the mean spectrum at 20 K. A peak is a bin, 0.62 meV wide, that stands over three combined standard errors above the dip between it and any higher one. The search starts after the first bin that lies wholly above 0.1 THz, and at most the ten highest are listed.

| Energy (meV) | THz | S (fm² per meV and atom) | Standard error of S over ten batches of directions |
| --- | --- | --- | --- |
| 4.7 | 1.13 | 1.0878 | ±0.0200 |
| 8.4 | 2.03 | 0.5099 | ±0.0092 |
| 14.0 | 3.38 | 0.2383 | ±0.0073 |
| 17.1 | 4.13 | 0.2096 | ±0.0030 |
| 20.2 | 4.88 | 0.1603 | ±0.0020 |
| 21.4 | 5.18 | 0.1765 | ±0.0036 |
| 25.1 | 6.08 | 0.1457 | ±0.0024 |
| 29.5 | 7.13 | 0.1481 | ±0.0029 |
| 32.0 | 7.73 | 0.1055 | ±0.0022 |
| 34.4 | 8.33 | 0.0843 | ±0.0015 |

### Limits

As a test, six supercells were drawn from the harmonic phonons' own distribution of displacements, with zero-point motion. This is the rms force that the harmonic constants miss in them, as a share of the whole, at the first of 100, 300 and 600 K where it passes 40%. The test's supercell is smaller than the phonons', and has harmonic constants of its own. A large share need not shift an element's mean frequency much.

| T (K) | All atoms of S5 | Na | Cl | Cu | Te |
| --- | --- | --- | --- | --- | --- |
| 300 | 58% | 51% | 56% | 67% | 30% |

The bars cover the sampling alone. Incoherent scattering, absorption, scattering by several phonons and the modes' widths are left out, as is which Q and E an instrument can reach. For these phonons DFT's structure of S5 was relaxed afresh in the learned potential, which changed it by 3.4% in volume and up to 0.41 Å in an atom's place. The phonons are those of the result, which can differ from the search's structure too. In S5 58% of the rms force at 300 K isn't harmonic, so its values at that temperature and above are rough. No separate long-range electric term is added to the phonons, so the splitting of longitudinal from transverse optical modes is missing at Γ and rough near it.

## Powder patterns and thermal motion of polymorph S5

DFT here is VASP in r²SCAN+rVV10.

The phonons here are calculated in the learned interatomic potential that was used for the structure search.

A powder pattern is how a laboratory would recognise the phase. The lines' places follow from the cell by Bragg's law, λ = 2d sin θ, and their strengths from the structure factor F = Σ f·exp(−2π² g·U·g)·exp(2πi g·r), summed over the atoms. Here g is the reciprocal vector of length 1/d, r an atom's place, U its tensor of mean square displacements, and f its scattering strength. For X-rays f starts at the atomic number and falls with sin θ/λ, and for neutrons it's a fixed length, which doesn't grow with the atomic number. Both come from standard tables for neutral, natural atoms. The wavelength is set to λ = 1.5406 Å (copper Kα₁) throughout.

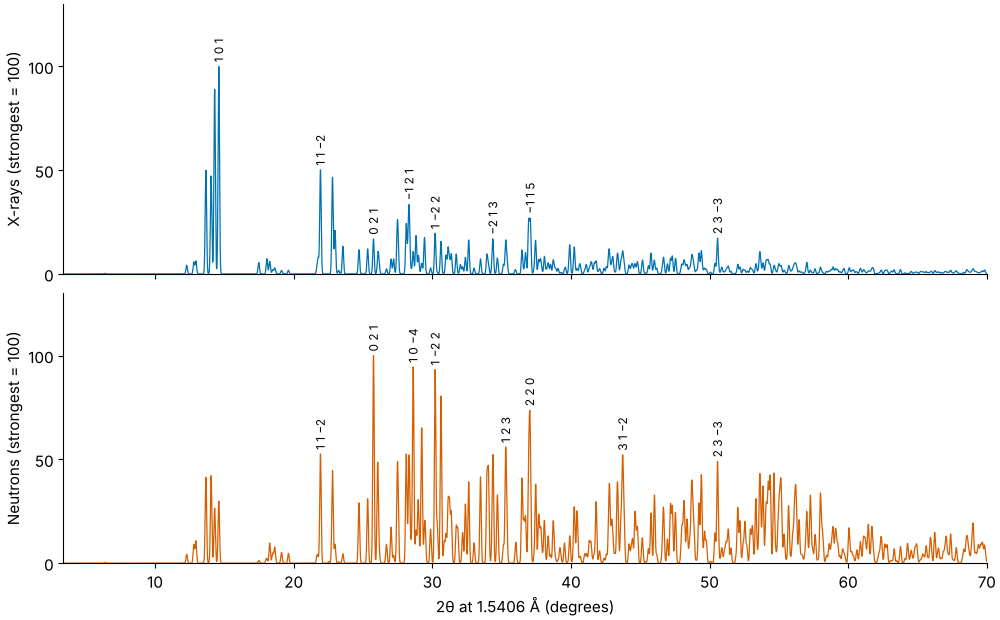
The calculated powder pattern of S5, for X-rays (top) and neutrons (bottom). Lines are given a full width of 0.12°, and some strong peaks are labelled, in the conventional cell of S5, by the reflection that adds the most at their top.

### Polymorph S5

DFT's static cell, in P1, has a = 6.797, b = 7.113 and c = 13.710 Å, with α = 91.3°, β = 91.3° and γ = 92.9°. The thermal strain comes from the learned potential's phonons in twelve strained cells. To first order it is the elastic compliance times Σ E·γ/V, where E is a mode's energy with its zero-point part, γ its Grüneisen tensor and V the volume. At 300 K that gives 0.66%, 1.38% and 0.91% along a, b and c. The cell then has a = 6.842, b = 7.211 and c = 13.834 Å, with α = 91.8°, β = 91.4° and γ = 92.5°, which is 3.0% larger in volume. The fractional coordinates are left as DFT's.

#### Thermal motion

An atom of mass m has U = Σ E·e·e*/(m·ω²), averaged over the mesh's wave vectors and summed over the branches, where E is a mode's energy with its zero-point part and e the atom's part of its eigenvector. These come from the learned potential's harmonic phonons, on a mesh of 10×10×6. A finite mesh misses a little of the longest waves' motion. At 300 K the distinct sites have the following, in Å², with B = 8π²U for the mean.

| Element and Wyckoff letter | x | y | z | Least U | Middle | Greatest | Mean U | B |
| --- | --- | --- | --- | --- | --- | --- | --- | --- |
| Na a | 0.7407 | 0.7526 | 0.7422 | 0.0271 | 0.0302 | 0.0428 | 0.0334 | 2.64 |
| Na a | 0.2577 | 0.2406 | 0.2390 | 0.0269 | 0.0314 | 0.0410 | 0.0331 | 2.61 |
| Na a | 0.2316 | 0.6530 | 0.0029 | 0.0329 | 0.0362 | 0.0711 | 0.0467 | 3.69 |
| Na a | 0.7542 | 0.3321 | 0.4999 | 0.0309 | 0.0434 | 0.0817 | 0.0520 | 4.11 |
| Cl a | 0.4162 | 0.9240 | 0.3103 | 0.0210 | 0.0275 | 0.0717 | 0.0401 | 3.16 |
| Cl a | 0.9881 | 0.5137 | 0.6551 | 0.0205 | 0.0314 | 0.0417 | 0.0312 | 2.46 |
| Cl a | 0.0148 | 0.4892 | 0.1611 | 0.0198 | 0.0296 | 0.0428 | 0.0307 | 2.43 |
| Cl a | 0.5735 | 0.0594 | 0.8171 | 0.0221 | 0.0264 | 0.0871 | 0.0452 | 3.57 |
| Cl a | 0.5614 | 0.6671 | 0.5576 | 0.0245 | 0.0331 | 0.0424 | 0.0333 | 2.63 |
| Cl a | 0.4414 | 0.2996 | 0.0547 | 0.0259 | 0.0419 | 0.0509 | 0.0396 | 3.13 |
| Cl a | 0.0255 | 0.6367 | 0.4120 | 0.0213 | 0.0282 | 0.0350 | 0.0282 | 2.22 |
| Cl a | 0.3723 | 0.1410 | 0.5389 | 0.0270 | 0.0287 | 0.0520 | 0.0359 | 2.83 |
| Cl a | 0.9671 | 0.4077 | 0.8967 | 0.0227 | 0.0242 | 0.0313 | 0.0261 | 2.06 |
| Cl a | 0.5945 | 0.8061 | 0.0543 | 0.0211 | 0.0527 | 0.0649 | 0.0462 | 3.65 |
| Cl a | 0.0653 | 0.9827 | 0.1055 | 0.0228 | 0.0286 | 0.0339 | 0.0285 | 2.25 |
| Cl a | 0.0554 | 0.9072 | 0.8620 | 0.0258 | 0.0311 | 0.0370 | 0.0313 | 2.47 |
| Cl a | 0.9133 | 0.0111 | 0.6116 | 0.0218 | 0.0271 | 0.0416 | 0.0302 | 2.38 |
| Cl a | 0.9563 | 0.1278 | 0.3621 | 0.0239 | 0.0287 | 0.0356 | 0.0294 | 2.32 |
| Cl a | 0.4539 | 0.5461 | 0.8346 | 0.0211 | 0.0314 | 0.0316 | 0.0280 | 2.21 |
| Cl a | 0.5520 | 0.4516 | 0.3283 | 0.0218 | 0.0292 | 0.0343 | 0.0285 | 2.25 |
| Cu a | 0.3612 | 0.6688 | 0.4166 | 0.0314 | 0.0510 | 0.1133 | 0.0652 | 5.15 |
| Cu a | 0.2643 | 0.6125 | 0.5988 | 0.0353 | 0.0480 | 0.0656 | 0.0497 | 3.92 |
| Cu a | 0.7422 | 0.3652 | 0.1001 | 0.0370 | 0.0553 | 0.0687 | 0.0536 | 4.24 |
| Cu a | 0.6428 | 0.3187 | 0.9209 | 0.0336 | 0.0481 | 0.0574 | 0.0464 | 3.66 |
| Cu a | 0.1282 | 0.9321 | 0.4696 | 0.0307 | 0.0472 | 0.0939 | 0.0573 | 4.52 |
| Cu a | 0.9632 | 0.1498 | 0.9824 | 0.0275 | 0.0458 | 0.0628 | 0.0454 | 3.58 |
| Cu a | 0.1999 | 0.3708 | 0.7616 | 0.0215 | 0.0269 | 0.0392 | 0.0292 | 2.30 |
| Cu a | 0.8138 | 0.6378 | 0.2732 | 0.0210 | 0.0277 | 0.0349 | 0.0279 | 2.20 |
| Te a | 0.7343 | 0.9444 | 0.2122 | 0.0172 | 0.0232 | 0.0246 | 0.0217 | 1.71 |
| Te a | 0.2453 | 0.0440 | 0.7132 | 0.0163 | 0.0230 | 0.0268 | 0.0220 | 1.74 |

| T (K) | Mean U of Na | Mean U of Cl | Mean U of Cu | Mean U of Te |
| --- | --- | --- | --- | --- |
| 0 | 0.0069 | 0.0044 | 0.0045 | 0.0019 |
| 100 | 0.0152 | 0.0120 | 0.0161 | 0.0075 |
| 200 | 0.0280 | 0.0225 | 0.0314 | 0.0147 |
| 300 | 0.0413 | 0.0333 | 0.0468 | 0.0219 |
| 400 | 0.0547 | 0.0441 | 0.0623 | 0.0291 |
| 600 | 0.0817 | 0.0660 | 0.0933 | 0.0435 |
| 900 | 0.1224 | 0.0988 | 0.1399 | 0.0653 |

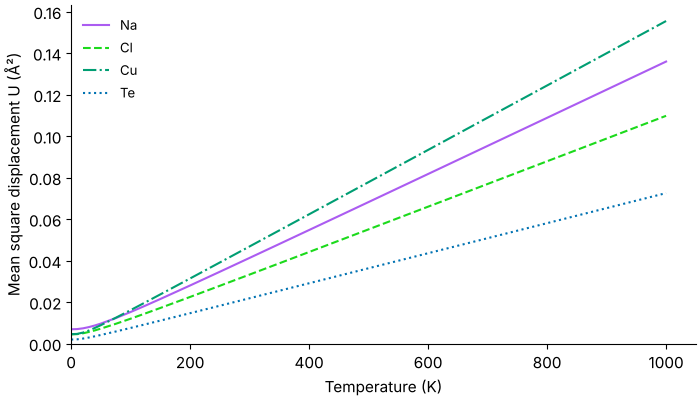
The harmonic mean square displacement along one direction in S5, averaged over directions and over each element's atoms. What remains at 0 K is zero-point motion.

#### The strongest X-ray line, worked through

For 1 0 1, d = 6.0637 Å, so 2θ = 14.60° and sin θ/λ = 0.0825 per Å. Each element's sum is over its atoms in the calculated cell of 30, and holds their phases and thermal factors.

| Element | f (electrons) | Sum, real part | Imaginary part |
| --- | --- | --- | --- |
| Na | 10.05 | −1.891 | 2.073 |
| Cl | 15.75 | −0.929 | 0.184 |
| Cu | 27.64 | 2.369 | −3.505 |
| Te | 49.25 | 1.887 | −0.580 |

Adding f times each sum gives |F| = 161.0 electrons. The line's strength is |F|² times the number of equivalent reflections, 2, times the Lorentz and polarisation factor (1 + cos²2θ)/(sin²θ·cos θ) = 121.0. Neutrons have the same form without the factor 1 + cos²2θ.

#### Lines

From 2θ = 3.1° to 70°, 476 distinct reflections reach 1% of the strongest for X-rays or for neutrons. These are the 150 strongest. Reflections that overlap are listed apart.

| h k l | d (Å) | 2θ (°) | Equivalents | X-ray F (electrons) | X-ray strength (strongest = 100) | Neutron F (fm) | Neutron strength (strongest = 100) |
| --- | --- | --- | --- | --- | --- | --- | --- |
| 0 0 2 | 6.9110 | 12.80 | 2 | 33.8 | 5.7 | 12.0 | 9.4 |
| 1 0 0 | 6.8335 | 12.94 | 2 | 35.6 | 6.2 | 13.3 | 11.4 |
| 0 1 −1 | 6.4746 | 13.67 | 2 | 106.4 | 49.9 | 27.6 | 44.0 |
| 0 1 1 | 6.3013 | 14.04 | 2 | 106.4 | 47.2 | 28.6 | 44.8 |
| 1 0 −1 | 6.1897 | 14.30 | 2 | 148.7 | 89.0 | 23.1 | 28.2 |
| 1 0 1 | 6.0637 | 14.60 | 2 | 161.0 | 100.0 | 25.1 | 31.8 |
| 1 1 0 | 4.8523 | 18.27 | 2 | 50.3 | 6.2 | 17.8 | 10.4 |
| 1 1 −2 | 4.0495 | 21.93 | 2 | 173.2 | 50.1 | 49.5 | 55.9 |
| 1 1 2 | 3.8974 | 22.80 | 2 | 173.9 | 46.6 | 47.3 | 47.3 |
| 1 0 −3 | 3.8668 | 22.98 | 2 | 117.4 | 20.9 | 21.5 | 9.6 |
| 1 0 3 | 3.7751 | 23.55 | 2 | 96.3 | 13.4 | 15.5 | 4.8 |
| 0 2 0 | 3.6004 | 24.71 | 2 | 94.6 | 11.6 | 41.3 | 30.9 |
| 0 2 −1 | 3.5126 | 25.34 | 2 | 99.0 | 12.1 | 43.7 | 33.0 |
| 0 2 1 | 3.4564 | 25.75 | 2 | 115.6 | 15.9 | 62.1 | 64.5 |
| 0 0 4 | 3.4555 | 25.76 | 2 | 28.2 | 0.9 | 50.1 | 42.1 |
| 2 0 0 | 3.4167 | 26.06 | 2 | 50.5 | 3.0 | 54.6 | 48.8 |
| 2 0 −1 | 3.3371 | 26.69 | 2 | 47.1 | 2.5 | 24.8 | 9.6 |
| 2 0 1 | 3.2971 | 27.02 | 2 | 81.6 | 7.2 | 34.8 | 18.5 |
| 1 −2 0 | 3.2442 | 27.47 | 2 | 134.6 | 18.8 | 50.8 | 38.2 |
| 0 2 −2 | 3.2373 | 27.53 | 2 | 106.4 | 11.7 | 39.1 | 22.5 |
| 1 −2 1 | 3.1707 | 28.12 | 2 | 155.4 | 23.9 | 62.7 | 55.7 |
| 0 2 2 | 3.1507 | 28.30 | 2 | 117.0 | 13.4 | 42.6 | 25.4 |
| −1 2 1 | 3.1461 | 28.35 | 2 | 140.2 | 19.1 | 47.5 | 31.5 |
| 1 0 −4 | 3.1163 | 28.62 | 2 | 106.0 | 10.7 | 85.5 | 100.0 |
| 2 0 −2 | 3.0949 | 28.82 | 2 | 140.1 | 18.4 | 35.0 | 16.5 |
| 1 2 −1 | 3.0794 | 28.97 | 2 | 40.5 | 1.5 | 42.4 | 24.1 |
| 1 0 4 | 3.0520 | 29.24 | 2 | 70.3 | 4.5 | 69.2 | 63.0 |
| 2 0 2 | 3.0318 | 29.44 | 2 | 134.5 | 16.2 | 32.1 | 13.4 |
| 1 2 1 | 3.0260 | 29.50 | 2 | 16.1 | 0.2 | 29.8 | 11.5 |
| 2 1 −1 | 2.9886 | 29.87 | 2 | 57.8 | 2.9 | 37.1 | 17.4 |
| 1 −2 2 | 2.9567 | 30.20 | 2 | 151.8 | 19.6 | 89.4 | 98.9 |
| 2 1 1 | 2.9427 | 30.35 | 2 | 28.7 | 0.7 | 40.3 | 19.9 |
| −1 2 2 | 2.9171 | 30.62 | 2 | 138.0 | 15.7 | 84.3 | 85.7 |
| 1 2 −2 | 2.8955 | 30.86 | 2 | 14.6 | 0.2 | 30.3 | 10.9 |
| 0 2 −3 | 2.8836 | 30.99 | 2 | 105.1 | 8.9 | 35.1 | 14.6 |
| 1 1 −4 | 2.8705 | 31.13 | 2 | 106.4 | 9.0 | 39.7 | 18.4 |
| −2 1 2 | 2.8691 | 31.15 | 2 | 64.5 | 3.3 | 31.1 | 11.3 |
| 1 −1 4 | 2.8605 | 31.24 | 2 | 87.9 | 6.1 | 49.0 | 27.9 |
| −1 1 4 | 2.8497 | 31.37 | 2 | 74.0 | 4.3 | 37.6 | 16.3 |
| 2 1 −2 | 2.8183 | 31.72 | 2 | 111.8 | 9.6 | 39.8 | 17.9 |
| 1 2 2 | 2.8084 | 31.84 | 2 | 19.3 | 0.3 | 38.4 | 16.5 |
| 2 0 −3 | 2.7791 | 32.18 | 2 | 67.9 | 3.4 | 37.7 | 15.6 |
| 1 1 4 | 2.7621 | 32.39 | 2 | 103.6 | 7.8 | 52.0 | 29.3 |
| 2 1 2 | 2.7426 | 32.62 | 2 | 150.8 | 16.4 | 62.4 | 41.7 |
| 2 0 3 | 2.7111 | 33.01 | 2 | 63.8 | 2.9 | 31.5 | 10.4 |
| 1 −2 3 | 2.6747 | 33.48 | 2 | 103.2 | 7.2 | 65.8 | 44.2 |
| 1 2 −3 | 2.6392 | 33.94 | 2 | 117.8 | 9.2 | 64.9 | 41.9 |
| −1 2 3 | 2.6310 | 34.05 | 2 | 81.7 | 4.4 | 66.9 | 44.3 |
| 0 1 −5 | 2.6098 | 34.33 | 2 | 107.0 | 7.4 | 39.7 | 15.3 |
| −2 1 3 | 2.6063 | 34.38 | 2 | 133.5 | 11.5 | 68.0 | 44.9 |
| 2 −1 3 | 2.5837 | 34.69 | 2 | 108.7 | 7.4 | 57.6 | 31.7 |
| 1 2 3 | 2.5413 | 35.29 | 2 | 157.1 | 15.0 | 75.8 | 53.2 |
| 0 2 −4 | 2.5353 | 35.37 | 2 | 44.8 | 1.2 | 42.6 | 16.7 |
| 2 0 −4 | 2.4617 | 36.47 | 2 | 142.8 | 11.5 | 70.2 | 43.0 |
| 0 2 4 | 2.4529 | 36.61 | 2 | 52.4 | 1.5 | 48.2 | 20.1 |
| 1 1 −5 | 2.4451 | 36.73 | 2 | 135.3 | 10.2 | 51.5 | 22.8 |
| 1 −1 5 | 2.4311 | 36.95 | 2 | 205.0 | 23.1 | 67.8 | 39.2 |
| 2 2 0 | 2.4262 | 37.02 | 2 | 109.7 | 6.6 | 74.2 | 46.7 |
| −1 1 5 | 2.4227 | 37.08 | 2 | 198.0 | 21.3 | 63.4 | 34.0 |
| 0 3 0 | 2.4003 | 37.44 | 2 | 134.6 | 9.7 | 34.2 | 9.7 |
| 2 0 4 | 2.3987 | 37.46 | 2 | 113.4 | 6.8 | 61.5 | 31.4 |
| 1 −2 4 | 2.3861 | 37.67 | 2 | 112.2 | 6.6 | 50.7 | 21.2 |
| −2 2 2 | 2.3761 | 37.83 | 2 | 14.1 | 0.1 | 34.1 | 9.5 |
| 1 1 5 | 2.3610 | 38.08 | 2 | 128.6 | 8.5 | 51.9 | 21.7 |
| −1 2 4 | 2.3447 | 38.36 | 2 | 102.0 | 5.3 | 41.8 | 13.9 |
| 2 1 −4 | 2.3238 | 38.72 | 2 | 111.8 | 6.2 | 50.8 | 20.2 |
| 3 0 0 | 2.2778 | 39.53 | 2 | 55.9 | 1.5 | 36.7 | 10.1 |
| 3 0 −1 | 2.2569 | 39.91 | 2 | 147.4 | 10.1 | 39.5 | 11.5 |
| 2 1 4 | 2.2401 | 40.23 | 2 | 137.3 | 8.6 | 53.5 | 20.9 |
| 0 2 −5 | 2.2286 | 40.44 | 2 | 74.7 | 2.5 | 60.1 | 26.1 |
| 2 2 −3 | 2.1837 | 41.31 | 2 | 71.8 | 2.2 | 38.1 | 10.1 |
| 0 2 5 | 2.1584 | 41.82 | 2 | 92.9 | 3.6 | 67.0 | 30.6 |
| 1 2 −5 | 2.1149 | 42.72 | 2 | 129.5 | 6.7 | 41.9 | 11.5 |
| 2 2 3 | 2.1116 | 42.79 | 2 | 123.0 | 6.0 | 69.9 | 32.0 |
| −3 1 2 | 2.1050 | 42.93 | 2 | 95.0 | 3.5 | 53.3 | 18.5 |
| 3 −1 2 | 2.0869 | 43.32 | 2 | 56.8 | 1.2 | 44.3 | 12.6 |
| −1 2 5 | 2.0861 | 43.34 | 2 | 112.2 | 4.8 | 43.4 | 12.0 |
| −2 1 5 | 2.0847 | 43.37 | 2 | 79.5 | 2.4 | 48.5 | 15.0 |
| 2 1 −5 | 2.0827 | 43.41 | 2 | 102.1 | 4.0 | 41.9 | 11.2 |
| 1 −3 3 | 2.0742 | 43.60 | 2 | 130.1 | 6.4 | 58.9 | 21.9 |
| 3 1 −2 | 2.0688 | 43.72 | 2 | 156.2 | 9.2 | 86.3 | 47.0 |
| 2 −1 5 | 2.0654 | 43.80 | 2 | 98.2 | 3.6 | 52.0 | 17.0 |
| 3 0 −3 | 2.0632 | 43.84 | 2 | 84.4 | 2.7 | 45.3 | 12.9 |
| −1 3 3 | 2.0365 | 44.45 | 2 | 95.4 | 3.3 | 41.5 | 10.5 |
| 3 1 2 | 2.0291 | 44.62 | 2 | 103.2 | 3.8 | 64.1 | 25.0 |
| 3 0 3 | 2.0212 | 44.80 | 2 | 122.9 | 5.4 | 50.9 | 15.7 |
| 1 3 3 | 1.9802 | 45.79 | 2 | 125.3 | 5.3 | 56.1 | 18.3 |
| 3 1 −3 | 1.9706 | 46.02 | 2 | 123.3 | 5.1 | 51.0 | 15.0 |
| 0 2 −6 | 1.9703 | 46.03 | 2 | 55.3 | 1.0 | 58.6 | 19.8 |
| −3 2 1 | 1.9456 | 46.65 | 2 | 121.3 | 4.8 | 56.4 | 17.9 |
| 3 −2 1 | 1.9433 | 46.71 | 2 | 118.5 | 4.6 | 52.6 | 15.5 |
| 2 0 −6 | 1.9334 | 46.96 | 2 | 100.6 | 3.2 | 41.2 | 9.5 |
| 2 3 0 | 1.9250 | 47.18 | 2 | 118.5 | 4.5 | 42.7 | 10.1 |
| 3 0 −4 | 1.9248 | 47.18 | 2 | 94.1 | 2.8 | 59.0 | 19.2 |
| 3 1 3 | 1.9196 | 47.32 | 2 | 151.7 | 7.3 | 61.0 | 20.5 |
| 0 2 6 | 1.9120 | 47.52 | 2 | 57.4 | 1.0 | 48.2 | 12.7 |
| 1 3 −4 | 1.9108 | 47.55 | 2 | 108.8 | 3.7 | 45.6 | 11.3 |
| 1 −2 6 | 1.8940 | 48.00 | 2 | 78.3 | 1.9 | 44.9 | 10.8 |
| 0 1 7 | 1.8884 | 48.15 | 2 | 66.2 | 1.3 | 51.3 | 14.0 |
| 3 2 −1 | 1.8806 | 48.36 | 2 | 79.2 | 1.9 | 42.1 | 9.4 |
| 3 0 4 | 1.8796 | 48.39 | 2 | 91.0 | 2.5 | 50.3 | 13.4 |
| −3 1 4 | 1.8681 | 48.70 | 2 | 127.2 | 4.8 | 78.5 | 32.3 |
| −2 1 6 | 1.8658 | 48.77 | 2 | 128.2 | 4.8 | 51.3 | 13.8 |
| 2 −1 6 | 1.8492 | 49.23 | 2 | 165.5 | 7.9 | 71.7 | 26.4 |
| 3 −1 4 | 1.8431 | 49.41 | 2 | 102.7 | 3.0 | 68.7 | 24.1 |
| 0 3 −5 | 1.8429 | 49.42 | 2 | 125.9 | 4.5 | 50.5 | 13.0 |
| 2 3 2 | 1.8350 | 49.64 | 2 | 93.5 | 2.5 | 54.6 | 15.1 |
| −2 3 3 | 1.8306 | 49.77 | 2 | 88.2 | 2.2 | 46.7 | 11.0 |
| −3 2 3 | 1.8095 | 50.39 | 2 | 136.1 | 5.1 | 55.8 | 15.4 |
| 3 −2 3 | 1.8039 | 50.56 | 2 | 125.9 | 4.3 | 49.1 | 11.9 |
| 3 2 2 | 1.8037 | 50.56 | 2 | 135.3 | 5.0 | 61.0 | 18.3 |
| 2 3 −3 | 1.8028 | 50.59 | 2 | 154.9 | 6.5 | 63.4 | 19.7 |
| 0 4 1 | 1.7776 | 51.36 | 2 | 114.6 | 3.4 | 58.2 | 16.2 |
| 0 4 −2 | 1.7563 | 52.03 | 2 | 58.8 | 0.9 | 46.6 | 10.2 |
| 0 2 −7 | 1.7560 | 52.04 | 2 | 121.6 | 3.8 | 62.0 | 18.0 |
| 1 −4 1 | 1.7514 | 52.19 | 2 | 86.9 | 1.9 | 62.8 | 18.4 |
| 2 −3 4 | 1.7441 | 52.42 | 2 | 93.4 | 2.2 | 45.7 | 9.7 |
| −1 4 1 | 1.7401 | 52.55 | 2 | 84.8 | 1.8 | 67.0 | 20.7 |
| 0 4 2 | 1.7282 | 52.94 | 2 | 76.9 | 1.4 | 58.1 | 15.4 |
| 1 −4 2 | 1.7160 | 53.35 | 2 | 138.0 | 4.6 | 78.0 | 27.4 |
| 0 2 7 | 1.7076 | 53.63 | 2 | 159.5 | 6.0 | 81.9 | 29.9 |
| 1 4 1 | 1.7013 | 53.84 | 2 | 86.4 | 1.8 | 62.2 | 17.1 |
| −2 2 6 | 1.7012 | 53.85 | 2 | 81.4 | 1.6 | 47.6 | 10.0 |
| −1 4 2 | 1.6950 | 54.06 | 2 | 130.9 | 4.0 | 67.9 | 20.3 |
| 0 1 −8 | 1.6928 | 54.13 | 2 | 138.3 | 4.4 | 64.5 | 18.3 |
| 0 3 −6 | 1.6902 | 54.22 | 2 | 97.4 | 2.2 | 59.1 | 15.3 |
| 3 −3 0 | 1.6894 | 54.25 | 2 | 111.3 | 2.9 | 71.5 | 22.4 |
| 1 4 −2 | 1.6865 | 54.35 | 2 | 114.7 | 3.0 | 71.7 | 22.5 |
| 1 0 −8 | 1.6855 | 54.39 | 2 | 83.0 | 1.6 | 71.9 | 22.6 |
| 4 −1 0 | 1.6787 | 54.63 | 2 | 79.8 | 1.5 | 82.0 | 29.1 |
| 3 −3 1 | 1.6778 | 54.66 | 2 | 97.0 | 2.1 | 53.2 | 12.2 |
| −4 1 1 | 1.6700 | 54.94 | 2 | 79.3 | 1.4 | 61.0 | 16.0 |
| 3 1 5 | 1.6673 | 55.03 | 2 | 41.3 | 0.4 | 66.5 | 19.0 |
| 1 0 8 | 1.6648 | 55.12 | 2 | 99.2 | 2.2 | 74.0 | 23.4 |
| 4 −1 1 | 1.6630 | 55.19 | 2 | 102.2 | 2.3 | 71.6 | 21.9 |
| 1 −4 3 | 1.6582 | 55.36 | 2 | 38.5 | 0.3 | 48.2 | 9.9 |
| 1 1 −8 | 1.6490 | 55.70 | 2 | 85.4 | 1.6 | 77.1 | 25.0 |
| 4 1 −1 | 1.6409 | 55.99 | 2 | 49.4 | 0.5 | 48.3 | 9.7 |
| 1 −1 8 | 1.6374 | 56.13 | 2 | 75.1 | 1.2 | 57.3 | 13.6 |
| 0 3 6 | 1.6352 | 56.21 | 2 | 121.1 | 3.1 | 78.2 | 25.3 |
| 4 1 1 | 1.6284 | 56.46 | 2 | 80.6 | 1.4 | 70.6 | 20.5 |
| 3 3 −1 | 1.6141 | 57.01 | 2 | 112.4 | 2.6 | 66.8 | 18.1 |
| 1 1 8 | 1.6071 | 57.28 | 2 | 82.5 | 1.4 | 78.7 | 24.9 |
| 3 3 −2 | 1.5893 | 57.98 | 2 | 105.4 | 2.2 | 75.8 | 22.7 |
| 3 −3 3 | 1.5883 | 58.02 | 2 | 33.0 | 0.2 | 52.5 | 10.9 |
| 4 1 −3 | 1.5664 | 58.91 | 2 | 119.4 | 2.7 | 63.6 | 15.6 |
| 2 2 −7 | 1.5629 | 59.06 | 2 | 75.9 | 1.1 | 50.3 | 9.7 |
| 2 4 −2 | 1.5397 | 60.04 | 2 | 75.8 | 1.1 | 55.1 | 11.3 |
| 1 −4 5 | 1.5021 | 61.70 | 2 | 83.5 | 1.2 | 51.6 | 9.6 |
| −2 4 5 | 1.3884 | 67.39 | 2 | 94.0 | 1.3 | 65.8 | 13.7 |

### Limits

As a test, six supercells were drawn from the harmonic phonons' own distribution of displacements, with zero-point motion. This is the rms force that the harmonic constants miss in them, as a share of the whole, at the first of 100, 300 and 600 K where it passes 40%. The test's supercell is smaller than the phonons', and has harmonic constants of its own. A large share need not shift an element's mean frequency much.

| T (K) | All atoms of S5 | Na | Cl | Cu | Te |
| --- | --- | --- | --- | --- | --- |
| 300 | 58% | 51% | 56% | 67% | 30% |

Texture, absorption, anomalous scattering and diffuse scattering are left out. The peaks' angles have no error bar, since the learned potential's relaxed structure is too far from DFT's for their lines to be compared. For these phonons DFT's structure of S5 was relaxed afresh in the learned potential, which changed it by 3.4% in volume and up to 0.41 Å in an atom's place. Only the thermal motion and expansion come from the result, which can differ from the search's structure too. In S5 58% of the rms force at 300 K isn't harmonic, so its values at that temperature and above are rough. No separate long-range electric term is added to the phonons, so the splitting of longitudinal from transverse optical modes is missing at Γ and rough near it.

## Local structure and the atoms' vibrations of polymorph S5

The phonons here are calculated in the learned interatomic potential that was used for the structure search.

Total scattering and X-ray absorption fine structure see distances between atoms, blurred by vibration. Neighbours tend to move together, so the blur is less than their separate motions would give. For two atoms joined by the unit vector d, the mean square relative displacement is σ² = d·U₁·d + d·U₂·d − 2⟨(d·u₁)(d·u₂)⟩, where U is an atom's own mean square displacement and the last term is summed over all the phonons with their phases.

### Polymorph S5

The phonons are the learned potential's, from a supercell of 1950 atoms and a mesh of 10×10×6 wave vectors. Distances are those of its static structure, with no thermal expansion.

#### Near contacts

Each row is a set of contacts that symmetry makes equal, in the first shell of its two elements. Two elements are listed if their shortest distance is within 1.25 times the larger of their nearest-neighbour distances. A shell ends at the widest gap in their distances that begins within 1.35 times the shortest. σ² is in Å². The last column is the share of the two atoms' separate motion at 300 K that their moving together removes.

| Pair | Length (Å) | In the primitive cell | σ² at 20 K | σ² at 100 K | σ² at 200 K | σ² at 300 K | σ² at 450 K | σ² at 600 K | Correlation |
| --- | --- | --- | --- | --- | --- | --- | --- | --- | --- |
| Na–Cl | 2.715 | 1 | 0.0063 | 0.0078 | 0.0118 | 0.0166 | 0.0241 | 0.0318 | 67% |
| Na–Cl | 2.728 | 1 | 0.0065 | 0.0081 | 0.0125 | 0.0176 | 0.0256 | 0.0338 | 66% |
| Na–Cl | 2.735 | 1 | 0.0065 | 0.0081 | 0.0126 | 0.0177 | 0.0257 | 0.0340 | 69% |
| Na–Cl | 2.752 | 1 | 0.0067 | 0.0086 | 0.0134 | 0.0189 | 0.0276 | 0.0365 | 68% |
| Na–Cl | 2.753 | 1 | 0.0067 | 0.0087 | 0.0136 | 0.0193 | 0.0282 | 0.0372 | 64% |
| Na–Cl | 2.783 | 1 | 0.0073 | 0.0098 | 0.0158 | 0.0225 | 0.0330 | 0.0437 | 63% |
| Na–Cl | 2.785 | 1 | 0.0076 | 0.0102 | 0.0166 | 0.0237 | 0.0347 | 0.0459 | 62% |
| Na–Cl | 2.788 | 1 | 0.0074 | 0.0099 | 0.0159 | 0.0227 | 0.0333 | 0.0440 | 62% |
| Na–Cl | 2.790 | 1 | 0.0078 | 0.0103 | 0.0168 | 0.0240 | 0.0352 | 0.0465 | 65% |
| Na–Cl | 2.812 | 1 | 0.0078 | 0.0105 | 0.0170 | 0.0244 | 0.0358 | 0.0473 | 63% |
| Na–Cl | 2.813 | 1 | 0.0073 | 0.0099 | 0.0160 | 0.0229 | 0.0336 | 0.0444 | 58% |
| Na–Cl | 2.822 | 1 | 0.0079 | 0.0112 | 0.0186 | 0.0267 | 0.0393 | 0.0520 | 57% |
| Na–Cl | 2.826 | 1 | 0.0084 | 0.0115 | 0.0191 | 0.0275 | 0.0405 | 0.0536 | 55% |
| Na–Cl | 2.828 | 1 | 0.0086 | 0.0122 | 0.0204 | 0.0294 | 0.0433 | 0.0574 | 62% |
| Na–Cl | 2.835 | 1 | 0.0081 | 0.0118 | 0.0198 | 0.0285 | 0.0420 | 0.0556 | 56% |
| Na–Cl | 2.839 | 1 | 0.0082 | 0.0114 | 0.0189 | 0.0271 | 0.0399 | 0.0528 | 60% |
| Na–Cl | 2.842 | 1 | 0.0084 | 0.0119 | 0.0198 | 0.0285 | 0.0420 | 0.0556 | 58% |
| Na–Cl | 2.843 | 1 | 0.0086 | 0.0119 | 0.0198 | 0.0285 | 0.0420 | 0.0556 | 58% |
| Na–Cl | 2.857 | 1 | 0.0082 | 0.0117 | 0.0195 | 0.0281 | 0.0414 | 0.0549 | 51% |
| Na–Cl | 2.882 | 1 | 0.0094 | 0.0146 | 0.0252 | 0.0366 | 0.0541 | 0.0718 | 52% |
| Na–Cl | 2.965 | 1 | 0.0126 | 0.0251 | 0.0463 | 0.0682 | 0.1015 | 0.1350 | 31% |
| Na–Cl | 3.014 | 1 | 0.0117 | 0.0214 | 0.0387 | 0.0569 | 0.0846 | 0.1124 | 30% |
| Na–Cl | 3.031 | 1 | 0.0136 | 0.0275 | 0.0510 | 0.0753 | 0.1121 | 0.1491 | 23% |
| Na–Cl | 3.097 | 1 | 0.0170 | 0.0395 | 0.0749 | 0.1112 | 0.1659 | 0.2209 | 8% |
| Na–Cl | 3.217 | 1 | 0.0159 | 0.0376 | 0.0711 | 0.1055 | 0.1575 | 0.2096 | 4% |
| Na–Cl | 3.303 | 1 | 0.0155 | 0.0367 | 0.0693 | 0.1027 | 0.1533 | 0.2040 | −2% |
| Cu–Cl | 2.141 | 1 | 0.0022 | 0.0022 | 0.0027 | 0.0034 | 0.0046 | 0.0059 | 95% |
| Cu–Cl | 2.145 | 1 | 0.0022 | 0.0023 | 0.0028 | 0.0035 | 0.0048 | 0.0062 | 95% |
| Cu–Cl | 2.147 | 1 | 0.0022 | 0.0023 | 0.0028 | 0.0035 | 0.0049 | 0.0063 | 96% |
| Cu–Cl | 2.155 | 1 | 0.0023 | 0.0024 | 0.0029 | 0.0037 | 0.0051 | 0.0065 | 96% |
| Cu–Cl | 2.195 | 1 | 0.0026 | 0.0029 | 0.0038 | 0.0050 | 0.0070 | 0.0091 | 92% |
| Cu–Cl | 2.205 | 1 | 0.0027 | 0.0031 | 0.0043 | 0.0058 | 0.0082 | 0.0107 | 90% |
| Cu–Cl | 2.280 | 1 | 0.0037 | 0.0053 | 0.0084 | 0.0119 | 0.0174 | 0.0230 | 85% |
| Cu–Cl | 2.282 | 1 | 0.0037 | 0.0052 | 0.0081 | 0.0115 | 0.0168 | 0.0222 | 83% |
| Cu–Cl | 2.301 | 1 | 0.0036 | 0.0044 | 0.0066 | 0.0093 | 0.0134 | 0.0177 | 88% |
| Cu–Cl | 2.314 | 1 | 0.0038 | 0.0048 | 0.0073 | 0.0103 | 0.0149 | 0.0196 | 85% |
| Cu–Cl | 2.328 | 1 | 0.0036 | 0.0043 | 0.0064 | 0.0089 | 0.0129 | 0.0170 | 83% |
| Cu–Cl | 2.331 | 1 | 0.0040 | 0.0054 | 0.0085 | 0.0121 | 0.0176 | 0.0233 | 85% |
| Cu–Cl | 2.338 | 1 | 0.0043 | 0.0062 | 0.0101 | 0.0144 | 0.0212 | 0.0280 | 79% |
| Cu–Cl | 2.348 | 1 | 0.0038 | 0.0047 | 0.0071 | 0.0100 | 0.0145 | 0.0191 | 80% |
| Cu–Cl | 2.349 | 1 | 0.0044 | 0.0063 | 0.0103 | 0.0147 | 0.0216 | 0.0286 | 78% |
| Cu–Cl | 2.367 | 1 | 0.0039 | 0.0048 | 0.0074 | 0.0104 | 0.0151 | 0.0199 | 78% |
| Cu–Cl | 2.371 | 1 | 0.0046 | 0.0069 | 0.0114 | 0.0164 | 0.0241 | 0.0319 | 78% |
| Cu–Cl | 2.374 | 1 | 0.0041 | 0.0053 | 0.0084 | 0.0119 | 0.0174 | 0.0229 | 79% |
| Cu–Cl | 2.375 | 1 | 0.0040 | 0.0049 | 0.0076 | 0.0107 | 0.0155 | 0.0205 | 77% |
| Cu–Cl | 2.376 | 1 | 0.0055 | 0.0100 | 0.0175 | 0.0256 | 0.0379 | 0.0503 | 70% |
| Cu–Cl | 2.431 | 1 | 0.0047 | 0.0066 | 0.0108 | 0.0155 | 0.0227 | 0.0301 | 72% |
| Cu–Cl | 2.431 | 1 | 0.0062 | 0.0116 | 0.0207 | 0.0303 | 0.0450 | 0.0598 | 66% |
| Cu–Cl | 2.444 | 1 | 0.0059 | 0.0104 | 0.0184 | 0.0269 | 0.0399 | 0.0529 | 66% |
| Cu–Cl | 2.457 | 1 | 0.0077 | 0.0176 | 0.0328 | 0.0485 | 0.0723 | 0.0961 | 57% |
| Cu–Cl | 2.459 | 1 | 0.0068 | 0.0139 | 0.0254 | 0.0374 | 0.0556 | 0.0739 | 62% |
| Te–Cl | 2.446 | 1 | 0.0023 | 0.0025 | 0.0033 | 0.0044 | 0.0062 | 0.0081 | 91% |
| Te–Cl | 2.491 | 1 | 0.0025 | 0.0030 | 0.0043 | 0.0059 | 0.0085 | 0.0112 | 88% |
| Te–Cl | 2.576 | 1 | 0.0029 | 0.0036 | 0.0054 | 0.0075 | 0.0108 | 0.0142 | 85% |
| Te–Cl | 2.578 | 1 | 0.0030 | 0.0039 | 0.0059 | 0.0083 | 0.0121 | 0.0160 | 83% |
| Te–Cl | 2.594 | 1 | 0.0034 | 0.0050 | 0.0081 | 0.0116 | 0.0169 | 0.0224 | 79% |
| Te–Cl | 2.613 | 1 | 0.0035 | 0.0053 | 0.0088 | 0.0126 | 0.0185 | 0.0245 | 78% |
| Te–Cl | 2.710 | 1 | 0.0036 | 0.0051 | 0.0083 | 0.0119 | 0.0175 | 0.0232 | 77% |
| Te–Cl | 2.805 | 1 | 0.0041 | 0.0058 | 0.0096 | 0.0138 | 0.0203 | 0.0268 | 73% |
| Cu–Te | 2.488 | 1 | 0.0023 | 0.0029 | 0.0045 | 0.0064 | 0.0094 | 0.0124 | 84% |
| Cu–Te | 2.497 | 1 | 0.0024 | 0.0030 | 0.0048 | 0.0067 | 0.0099 | 0.0130 | 83% |

Where a shell is narrow, a measurement sees its thermal σ² and the static variance of its lengths added together. By kind, and split at any gap of over 0.2 Å, these are:

| Pair | Contacts in the primitive cell | Mean length (Å) | Static variance (Å²) | Thermal σ² at 20 K (Å²) | At 300 K | Range of lengths (Å) | Range of σ² at 300 K |
| --- | --- | --- | --- | --- | --- | --- | --- |
| Na–Cl | 26 | 2.871 | 0.0211 | 0.0092 | 0.0389 | 2.715 to 3.303 | 0.0166 to 0.1112 |
| Cu–Cl | 25 | 2.318 | 0.0098 | 0.0041 | 0.0145 | 2.141 to 2.459 | 0.0034 to 0.0485 |
| Te–Cl | 8 | 2.602 | 0.0114 | 0.0032 | 0.0095 | 2.446 to 2.805 | 0.0044 to 0.0138 |
| Cu–Te | 2 | 2.492 | 0.0000 | 0.0024 | 0.0066 | 2.488 to 2.497 | 0.0064 to 0.0067 |

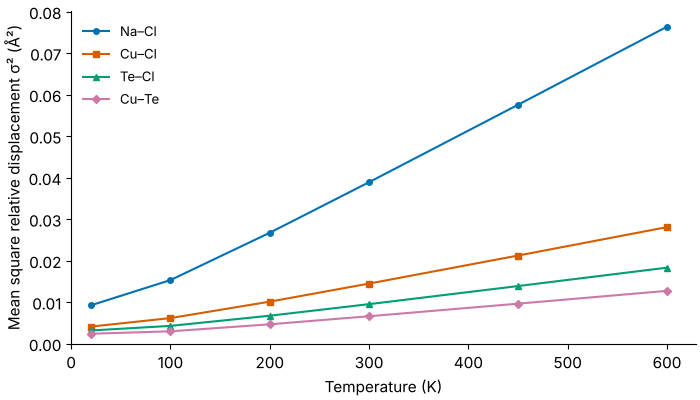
The mean σ² of each kind of near contact in S5. A stiff bond has a small value that rises slowly.

#### Pair distribution

Every pair within 13.5 Å adds a Gaussian of variance σ² at its distance. With ρᵢⱼ(r) the pairs of two elements per Å and per atom, each counted from both of its atoms, ρ the atoms per Å³ and w an element's weight, G(r) = Σ wᵢ·wⱼ·ρᵢⱼ(r)/(⟨w⟩²·r) − 4πr·ρ. Here ρ = 1/22.807. For X-rays w is taken as the atomic number, and for neutrons it is the natural element's scattering length in pymatgen's table. At 300 K, in 1/Å²:

| r (Å) | X-rays | neutrons |
| --- | --- | --- |
| 1.20 | −0.66 | −0.66 |
| 1.30 | −0.72 | −0.72 |
| 1.40 | −0.77 | −0.77 |
| 1.50 | −0.83 | −0.83 |
| 1.60 | −0.88 | −0.88 |
| 1.70 | −0.94 | −0.94 |
| 1.80 | −0.99 | −0.99 |
| 1.90 | −1.04 | −1.04 |
| 2.00 | −1.00 | −1.00 |
| 2.10 | −0.12 | −0.02 |
| 2.20 | 0.59 | 0.76 |
| 2.30 | 0.67 | 0.77 |
| 2.40 | 1.25 | 0.76 |
| 2.50 | 1.46 | 0.33 |
| 2.60 | 0.61 | −0.13 |
| 2.70 | −0.02 | −0.30 |
| 2.80 | −0.32 | −0.42 |
| 2.90 | −0.59 | −0.64 |
| 3.00 | −0.82 | −0.88 |
| 3.10 | −0.91 | −1.01 |
| 3.20 | −0.85 | −0.95 |
| 3.30 | −0.61 | −0.61 |
| 3.40 | −0.19 | 0.07 |
| 3.50 | 0.28 | 0.94 |
| 3.60 | 0.64 | 1.62 |
| 3.70 | 0.78 | 1.83 |
| 3.80 | 0.79 | 1.59 |
| 3.90 | 0.80 | 1.13 |
| 4.00 | 0.82 | 0.69 |
| 4.10 | 0.75 | 0.35 |
| 4.20 | 0.52 | 0.19 |
| 4.30 | 0.13 | 0.03 |
| 4.40 | −0.33 | −0.34 |
| 4.50 | −0.61 | −0.55 |
| 4.60 | −0.69 | −0.60 |
| 4.70 | −0.65 | −0.59 |
| 4.80 | −0.58 | −0.57 |
| 4.90 | −0.52 | −0.57 |
| 5.00 | −0.45 | −0.53 |
| 5.10 | −0.31 | −0.33 |
| 5.20 | −0.15 | −0.12 |
| 5.30 | −0.08 | −0.09 |
| 5.40 | −0.03 | −0.06 |
| 5.50 | −0.01 | 0.00 |
| 5.60 | −0.05 | 0.00 |
| 5.70 | −0.12 | −0.04 |
| 5.80 | −0.19 | −0.10 |
| 5.90 | −0.24 | −0.17 |
| 6.00 | −0.28 | −0.24 |
| 6.10 | −0.30 | −0.26 |
| 6.20 | −0.27 | −0.22 |
| 6.30 | −0.18 | −0.13 |
| 6.40 | −0.05 | −0.01 |
| 6.50 | 0.10 | 0.12 |
| 6.60 | 0.22 | 0.24 |
| 6.70 | 0.31 | 0.33 |
| 6.80 | 0.33 | 0.39 |
| 6.90 | 0.26 | 0.39 |
| 7.00 | 0.16 | 0.37 |
| 7.10 | 0.14 | 0.37 |
| 7.20 | 0.19 | 0.37 |
| 7.30 | 0.24 | 0.32 |
| 7.40 | 0.25 | 0.19 |
| 7.50 | 0.23 | 0.00 |
| 7.60 | 0.26 | −0.16 |
| 7.70 | 0.33 | −0.24 |
| 7.80 | 0.39 | −0.23 |
| 7.90 | 0.40 | −0.17 |
| 8.00 | 0.37 | −0.07 |

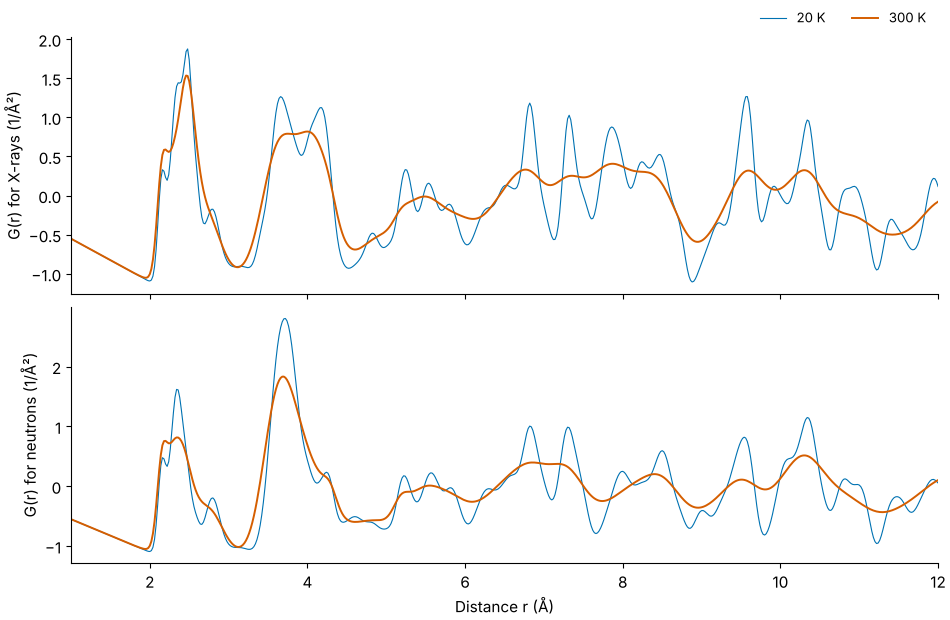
The reduced pair distribution function of S5 at 20 and 300 K, weighted for X-rays and for neutrons. The peaks' widths come from harmonic vibration alone, with no instrument's blur.

#### Kinetic energies and isotopes

An atom's kinetic energy K is half of its share of every mode's energy, and its mean force constant is its mass times its mean square angular frequency. K exceeds the classical 3kT/2 by an amount that, when hot, goes as the force constant over the mass, so among one element's sites the stiffest draws the heavy isotopes most. Modes too soft to count elsewhere are given their classical energy here. For a nominal isotope one unit heavier than the element's mean mass m, whether or not it has one, ln β = (K/kT − 3/2)/(m + 1), to first order in the mass. For the first site below at 300 K that is (40.682/25.852 − 1.5)/(22.99 + 1) = 3.07×10⁻³. Between two phases at equilibrium the difference of their 1000 ln β is the vibrational part of the fractionation, per thousand. In the heaviest elements the nucleus's size matters more.

| Element | Atoms | Nearest neighbour (Å) | K at 20 K (meV) | K at 300 K | K at 600 K | Force constant (N/m) | 1000 ln β at 300 K | At 600 K |
| --- | --- | --- | --- | --- | --- | --- | --- | --- |
| Na | 1 | 2.728 | 14.251 | 40.682 | 78.517 | 35 | 3.07 | 0.78 |
| Na | 1 | 2.715 | 14.229 | 40.677 | 78.515 | 35 | 3.06 | 0.77 |
| Na | 1 | 2.822 | 10.814 | 39.904 | 78.123 | 21 | 1.82 | 0.46 |
| Na | 1 | 2.812 | 10.708 | 39.899 | 78.120 | 21 | 1.81 | 0.45 |
| Cl | 1 | 2.457 | 14.479 | 41.047 | 78.709 | 65 | 2.41 | 0.61 |
| Cl | 1 | 2.145 | 17.156 | 41.896 | 79.149 | 90 | 3.31 | 0.85 |
| Cl | 1 | 2.155 | 17.093 | 41.823 | 79.110 | 88 | 3.23 | 0.82 |
| Cl | 1 | 2.338 | 14.515 | 41.069 | 78.718 | 66 | 2.43 | 0.62 |
| Cl | 1 | 2.141 | 16.125 | 41.663 | 79.032 | 84 | 3.06 | 0.78 |
| Cl | 1 | 2.147 | 15.795 | 41.611 | 79.005 | 82 | 3.01 | 0.77 |
| Cl | 1 | 2.282 | 16.928 | 41.574 | 78.975 | 80 | 2.97 | 0.75 |
| Cl | 1 | 2.376 | 13.553 | 40.712 | 78.535 | 55 | 2.05 | 0.52 |
| Cl | 1 | 2.195 | 17.265 | 41.740 | 79.063 | 85 | 3.14 | 0.80 |
| Cl | 1 | 2.446 | 13.225 | 40.902 | 78.639 | 61 | 2.25 | 0.57 |
| Cl | 1 | 2.205 | 16.256 | 41.469 | 78.924 | 77 | 2.86 | 0.73 |
| Cl | 1 | 2.431 | 14.131 | 40.757 | 78.557 | 56 | 2.10 | 0.53 |
| Cl | 1 | 2.459 | 14.920 | 40.987 | 78.675 | 63 | 2.34 | 0.59 |
| Cl | 1 | 2.314 | 14.128 | 40.759 | 78.558 | 57 | 2.10 | 0.53 |
| Cl | 1 | 2.328 | 15.272 | 41.076 | 78.719 | 66 | 2.44 | 0.62 |
| Cl | 1 | 2.280 | 15.478 | 41.148 | 78.757 | 68 | 2.52 | 0.64 |
| Cu | 1 | 2.280 | 8.034 | 39.672 | 78.009 | 46 | 0.54 | 0.14 |
| Cu | 1 | 2.141 | 10.376 | 40.707 | 78.555 | 102 | 1.16 | 0.30 |
| Cu | 1 | 2.147 | 10.032 | 40.613 | 78.505 | 97 | 1.10 | 0.28 |
| Cu | 1 | 2.331 | 8.214 | 39.592 | 77.967 | 42 | 0.49 | 0.12 |
| Cu | 1 | 2.301 | 8.219 | 39.646 | 77.995 | 44 | 0.52 | 0.13 |
| Cu | 1 | 2.195 | 9.672 | 40.205 | 78.286 | 74 | 0.86 | 0.22 |
| Cu | 1 | 2.328 | 10.466 | 39.955 | 78.150 | 60 | 0.71 | 0.18 |
| Cu | 1 | 2.348 | 10.613 | 39.978 | 78.161 | 61 | 0.72 | 0.18 |
| Te | 1 | 2.446 | 11.122 | 40.223 | 78.288 | 149 | 0.43 | 0.11 |
| Te | 1 | 2.497 | 11.017 | 40.158 | 78.254 | 142 | 0.42 | 0.10 |

### Limits

As a test, six supercells were drawn from the harmonic phonons' own distribution of displacements, with zero-point motion. This is the rms force that the harmonic constants miss in them, as a share of the whole, at the first of 100, 300 and 600 K where it passes 40%. The test's supercell is smaller than the phonons', and has harmonic constants of its own. A large share need not shift an element's mean frequency much.

| T (K) | All atoms of S5 | Na | Cl | Cu | Te |
| --- | --- | --- | --- | --- | --- |
| 300 | 58% | 51% | 56% | 67% | 30% |

The motion is harmonic, so the peaks are symmetric. These values have no error bar of their own. For these phonons DFT's structure of S5 was relaxed afresh in the learned potential, which changed it by 3.4% in volume and up to 0.41 Å in an atom's place. The phonons are those of the result, which can differ from the search's structure too. In S5 58% of the rms force at 300 K isn't harmonic, so its values at that temperature and above are rough. No separate long-range electric term is added to the phonons, so the splitting of longitudinal from transverse optical modes is missing at Γ and rough near it.

## Optical properties of Na2Cu4TeCl8 in polymorph S5

It is one ordered structure, in space group P1.

#### Set-up

The cell has 30 atoms, and these vectors in Å, which fix the axes x, y and z and all fractional coordinates: a₁ = (6.7961, 0.0966, -0.0172); a₂ = (-0.4546, 7.0982, 0.0507); a₃ = (-0.2724, -0.4387, 13.6999). The ground state is that of r²SCAN+rVV10 in VASP, at 600 eV on a 4×3×2 mesh, with 240 valence electrons.

```
       N       E                     dE             d eps       ncg     rms          rms(c)
DAV:   1    -0.270893831180E+03   -0.27089E+03   -0.15420E+01  6610   0.304E+01    0.127E+01
DAV:   2    -0.269649844243E+03    0.12440E+01   -0.12033E+01  4870   0.488E+01    0.803E+00
DAV:   3    -0.269571125597E+03    0.78719E-01   -0.24229E+00  6640   0.124E+01    0.281E+00
DAV:   4    -0.269601982723E+03   -0.30857E-01   -0.43887E-01  6880   0.525E+00    0.248E+00
DAV:   5    -0.269590788832E+03    0.11194E-01   -0.90367E-02  5950   0.372E+00    0.101E+00
DAV:   6    -0.269592459232E+03   -0.16704E-02   -0.33702E-02  6850   0.828E-01    0.458E-01
DAV:   7    -0.269592471985E+03   -0.12753E-04   -0.43341E-03  6080   0.867E-01    0.414E-01
DAV:   8    -0.269592251593E+03    0.22039E-03   -0.13247E-03  6080   0.399E-01    0.286E-01
DAV:   9    -0.269591950489E+03    0.30110E-03   -0.12066E-03  6470   0.431E-01    0.769E-02
DAV:  10    -0.269591942839E+03    0.76497E-05   -0.24681E-04  5700   0.976E-02    0.633E-02
DAV:  11    -0.269591940550E+03    0.22886E-05   -0.24734E-05  3130   0.614E-02
   1 F= -.26959194E+03 E0= -.26959194E+03  d E =-.409339E-21
```

Its density was then held while many empty bands were found on other meshes. ε₂ is the sum of the squared dipoles of all the vertical transitions at each energy, integrated by tetrahedra, and ε₁ follows from it by the Kramers–Kronig relation. This treats electrons and holes as independent, so it has no excitons, no local fields and no transitions that need a phonon. These are the optical run's main settings.

```
ENCUT = 600
NBANDS = 312
ISMEAR = -5
SIGMA = 0.03
METAGGA = R2SCAN
LUSE_VDW = True
BPARAM = 11.95
CPARAM = 0.0093
ICHARG = 11
LOPTICS = True
OMEGAMAX = 120
NEDOS = 12001
CSHIFT = 1e-06
```

#### Convergence

On the 3×3×1 mesh VASP's real part begins with the static tensor:

```
  frequency dependent      REAL DIELECTRIC FUNCTION (independent particle, no local field effects) density-density
     E(ev)        X           Y           Z          XY          YZ          ZX
    0.000000    5.162634    4.196157    5.372212    0.262527   -0.015294   -0.161557
```

On the 4×4×2 mesh VASP's real part begins with the static tensor:

```
  frequency dependent      REAL DIELECTRIC FUNCTION (independent particle, no local field effects) density-density
     E(ev)        X           Y           Z          XY          YZ          ZX
    0.000000    5.074628    4.147583    5.279657    0.244179   -0.014407   -0.147093
```

| Mesh | Distinct points | Bands | Complete to (eV) | Least direct gap (eV) | ε₁(0) along x | Along y | Along z | Mean |
| --- | --- | --- | --- | --- | --- | --- | --- | --- |
| 3×3×1 | 5 | 315 | 22.68 | 1.421 | 5.163 | 4.196 | 5.372 | 4.910 |
| 4×4×2 | 20 | 330 | 23.74 | 1.392 | 5.075 | 4.148 | 5.280 | 4.834 |

A run is complete up to its top band's lowest level, measured from the valence top. VASP rounds the number of bands up to suit its processors, so two meshes can have unlike numbers. The finer mesh is the one used from here on. As a check, the static limit was also summed directly from the dipoles at the mesh's points, as ε = 1 + (8π e²/V) Σ w r²/ΔE, where r² is the squared dipole as a mean over x, y and z, with e² = 14.400 eV Å, V = 661.59 Å³ and w each point's weight with its spins. That gives 4.835, against 4.834 from VASP. Up to 20 eV, where both runs are complete, this sum is 4.783 on the coarser mesh and 4.770 on the finer. The table shows how this sum and the oscillator strengths build up with the transitions' energy.

| Up to (eV) | ε₁(0) so far | Electrons' worth of strength |
| --- | --- | --- |
| 2 | 1.147 | 0.22 |
| 3 | 1.712 | 1.87 |
| 4 | 2.025 | 3.65 |
| 5 | 2.480 | 8.18 |
| 6 | 2.884 | 13.99 |
| 7 | 3.154 | 19.41 |
| 8 | 3.386 | 25.66 |
| 9 | 3.608 | 33.40 |
| 10 | 3.853 | 43.99 |
| 12 | 4.252 | 66.94 |
| 14 | 4.512 | 87.77 |
| 16 | 4.646 | 102.09 |
| 18 | 4.722 | 112.47 |
| 20 | 4.770 | 120.67 |
| 22 | 4.799 | 126.82 |
| 24 | 4.817 | 131.34 |
| 26 | 4.826 | 134.02 |
| 28 | 4.829 | 135.21 |
| 30 | 4.830 | 135.60 |
| all | 4.835 | 139.29 |

A complete set of bands would give about the cell's 240 electrons, so 101 are missing, all in transitions above 23.74 eV. One electron's strength at the energy ΔE adds (4π e² ħ²/mV)/ΔE² = 2.08 eV²/ΔE² to the static permittivity. So the permittivity here is too low, by at most 101 × 2.08/23.74² = 0.37, and by less as far as those transitions lie higher.

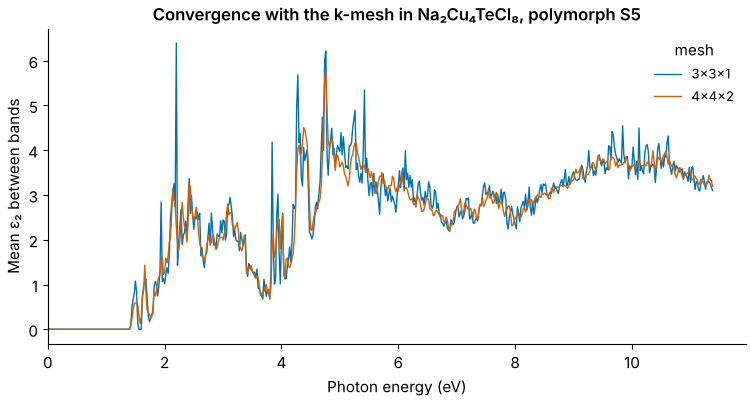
The mean ε₂ of transitions between bands on each k-mesh, as calculated, with no shift and no further smoothing.

#### The gap

The band edges were sought on the finer mesh and in a further run at the held density, at Γ and at the band edges' own points. These are VASP's levels in eV round the gap, where the edges and the least direct gap lie.

```
 k-point     2 :       0.0000    0.0000    0.5000
  band No.  band energies     occupation
    119       2.5905      2.00000
    120       2.7554      2.00000
    121       4.2618      0.00000
    122       4.3647      0.00000
 k-point     1 :       0.5000    0.0000    0.0000
  band No.  band energies     occupation
    119       2.5236      2.00000
    120       2.7195      2.00000
    121       4.1115      0.00000
    122       4.3320      0.00000
```

So r²SCAN+rVV10 has the valence top at (0, 0, 0.5) and the conduction bottom at (0.5, 0, 0), and its gap is 4.1115 − 2.7554 = 1.356 eV. The least direct gap is 1.392 eV, at (0.5, 0, 0).

A semilocal functional tends to make gaps too narrow, so the levels were calculated again in the hybrid HSE06. A gap needs fewer k-points than a spectrum does. It was run at 500 eV on a 3×3×2 mesh, with the band edges' own points added at no weight where the mesh lacks them. r²SCAN was run first with the same settings and no rVV10, to give the starting orbitals and a gap to compare with.

```
 k-point     6 :       0.0000    0.0000    0.5000
  band No.  band energies     occupation
    119       2.6137      2.00000
    120       2.7796      2.00000
    121       4.2823      0.00000
    122       4.3803      0.00000
 k-point    11 :      -0.5000    0.0000    0.0000
  band No.  band energies     occupation
    119       2.5472      2.00000
    120       2.7444      2.00000
    121       4.1335      0.00000
    122       4.3497      0.00000
```

Its gap is 4.1335 − 2.7796 = 1.354 eV, and its least direct gap among these few points 1.389 eV. The hybrid then took these settings and cycles.

```
ENCUT = 500
NBANDS = 130
GGA = PE
LHFCALC = True
HFSCREEN = 0.20787
PRECFOCK = Fast
```

```
       N       E                     dE             d eps       ncg     rms          rms(c)
DAV:   1    -0.111892048979E+03   -0.11189E+03   -0.37973E+00  4470   0.187E+01    0.370E+00
DAV:   2    -0.111929121389E+03   -0.37072E-01   -0.16269E+00  2970   0.118E+01    0.426E+00
DAV:   3    -0.111925930479E+03    0.31909E-02   -0.32969E-01  5080   0.302E+00    0.353E+00
DAV:   4    -0.111924157830E+03    0.17726E-02   -0.49083E-02  4220   0.122E+00    0.277E+00
DAV:   5    -0.111921717544E+03    0.24403E-02   -0.79851E-03  3680   0.621E-01    0.206E+00
DAV:   6    -0.111919914069E+03    0.18035E-02   -0.19400E-03  2310   0.315E-01    0.147E+00
DAV:   7    -0.111918922320E+03    0.99175E-03   -0.67671E-04  1760   0.150E-01    0.109E+00
DAV:   8    -0.111918388808E+03    0.53351E-03   -0.62649E-04  1760   0.134E-01    0.809E-01
DAV:   9    -0.111918117695E+03    0.27111E-03   -0.56951E-04  1760   0.125E-01
   1 F= -.11191812E+03 E0= -.11191812E+03  d E =-.841793E-26
```

These are its levels at every point that was run.

```
 k-point     1 :       0.0000    0.0000    0.0000
  band No.  band energies     occupation
    119       1.6952      2.00000
    120       1.8018      2.00000
    121       4.3599      0.00000
    122       4.6101      0.00000
 k-point     2 :       0.3333    0.0000    0.0000
  band No.  band energies     occupation
    119       1.6426      2.00000
    120       1.7669      2.00000
    121       4.3201      0.00000
    122       4.4908      0.00000
 k-point     3 :       0.0000    0.3333    0.0000
  band No.  band energies     occupation
    119       1.7152      2.00000
    120       1.7604      2.00000
    121       4.3971      0.00000
    122       4.6100      0.00000
 k-point     4 :       0.3333    0.3333    0.0000
  band No.  band energies     occupation
    119       1.6252      2.00000
    120       1.7729      2.00000
    121       4.3751      0.00000
    122       4.5134      0.00000
 k-point     5 :      -0.3333    0.3333    0.0000
  band No.  band energies     occupation
    119       1.5728      2.00000
    120       1.7436      2.00000
    121       4.3937      0.00000
    122       4.5448      0.00000
 k-point     6 :       0.0000    0.0000    0.5000
  band No.  band energies     occupation
    119       1.6972      2.00000
    120       1.8054      2.00000
    121       4.4236      0.00000
    122       4.5379      0.00000
 k-point     7 :       0.3333    0.0000    0.5000
  band No.  band energies     occupation
    119       1.6425      2.00000
    120       1.7635      2.00000
    121       4.3499      0.00000
    122       4.4758      0.00000
 k-point     8 :       0.0000    0.3333    0.5000
  band No.  band energies     occupation
    119       1.6497      2.00000
    120       1.7511      2.00000
    121       4.4636      0.00000
    122       4.5396      0.00000
 k-point     9 :       0.3333    0.3333    0.5000
  band No.  band energies     occupation
    119       1.5804      2.00000
    120       1.7677      2.00000
    121       4.3859      0.00000
    122       4.5112      0.00000
 k-point    10 :      -0.3333    0.3333    0.5000
  band No.  band energies     occupation
    119       1.5742      2.00000
    120       1.7415      2.00000
    121       4.4133      0.00000
    122       4.5269      0.00000
 k-point    11 :      -0.5000    0.0000    0.0000
  band No.  band energies     occupation
    119       1.6336      2.00000
    120       1.7559      2.00000
    121       4.2830      0.00000
    122       4.4778      0.00000
```

The valence top lies at (0, 0, 0.5) and the conduction bottom at (-0.5, 0, 0), so the gap is 4.2830 − 1.8054 = 2.478 eV. Among these points the least direct gap is 2.527 eV, at (-0.5, 0, 0). At the same settings the hybrid thus changes the gap by +1.124 eV. Those settings, with no rVV10, a lower cutoff and fewer points, take the gap from r²SCAN+rVV10's 1.356 to 1.354 eV, which no error bar here covers. Against the gap of the spectrum's own bands, HSE06's lies 2.4776 − 1.3561 = 1.1215 eV higher. Moving all their empty levels up by that puts their least direct gap at 1.392 + 1.121 = 2.51 eV.

For an error bar both were run again on a 2×2×1 mesh. First r²SCAN, then HSE06:

```
 k-point     5 :       0.0000    0.0000    0.5000
  band No.  band energies     occupation
    119       2.6139      2.00000
    120       2.7803      2.00000
    121       4.2829      0.00000
    122       4.3808      0.00000
 k-point     2 :       0.5000    0.0000    0.0000
  band No.  band energies     occupation
    119       2.5464      2.00000
    120       2.7448      2.00000
    121       4.1344      0.00000
    122       4.3498      0.00000
```

```
 k-point     5 :       0.0000    0.0000    0.5000
  band No.  band energies     occupation
    119       1.6971      2.00000
    120       1.8050      2.00000
    121       4.4243      0.00000
    122       4.5385      0.00000
 k-point     2 :       0.5000    0.0000    0.0000
  band No.  band energies     occupation
    119       1.6328      2.00000
    120       1.7551      2.00000
    121       4.2849      0.00000
    122       4.4790      0.00000
```

Here the gaps are 4.1344 − 2.7803 = 1.354 eV and 4.2849 − 1.8050 = 2.480 eV, so the hybrid's change is +1.126 eV. HSE06's gaps on the two meshes differ by |2.4776 − 2.4799| = 0.0023 eV.

Heavy atoms' orbitals make up part of the band edges, so r²SCAN was also run with spinors and spin–orbit coupling, self-consistently on a 2×2×1 mesh with the band edges' own points added. Without the coupling it gave edges that are already printed above. These are the edges with it, where each level holds one electron.

```
 k-point     5 :       0.0000    0.0000    0.5000
  band No.  band energies     occupation
    237       2.6194      1.00000
    238       2.6194      1.00000
    239       2.7929      1.00000
    240       2.7929      1.00000
    241       4.1938      0.00000
    242       4.1938      0.00000
    243       4.2716      0.00000
    244       4.2716      0.00000
 k-point     2 :       0.5000    0.0000    0.0000
  band No.  band energies     occupation
    237       2.5573      1.00000
    238       2.5573      1.00000
    239       2.7558      1.00000
    240       2.7558      1.00000
    241       4.0914      0.00000
    242       4.0914      0.00000
    243       4.2846      0.00000
    244       4.2846      0.00000
```

The gap goes from 4.1344 − 2.7803 = 1.354 eV to 4.0914 − 2.7929 = 1.299 eV, a change of -0.056 eV. Added to HSE06's gap, that gives 2.42 eV. The spectrum below leaves the coupling out.

#### Which transitions are allowed

A transition's oscillator strength along an axis is f = ΔE |r|² / (ħ²/2m), with r the dipole between its two states, read from VASP's file WAVEDER. It is added up over degenerate levels, for one spin. ħ²/2m is 3.810 eV Å². Here and below, physical constants are CODATA's. V1 is the highest filled band and C1 the lowest empty one. Here a transition counts as allowed if f reaches 0.05 along some axis, as forbidden if it stays under 0.001, and as weak in between. These are the lowest at the points of the further run, among those from at most the 11 highest filled bands to at most the 7 lowest empty ones, with r²SCAN+rVV10's own energies.

At (0.5, 0, 0):

| ΔE (eV) | From | To | r² along x, y, z (Å²) | f along x | f along y | f along z | Kind |
| --- | --- | --- | --- | --- | --- | --- | --- |
| 1.392 | V1 (Cu d 88% and Cl p 11%) | C1 (Te p 53%, Cl p 24% and Cu d 14%) | 0.0077, 0.0025, 0.1097 | 0.0028 | 0.0009 | 0.0401 | weak |
| 1.588 | V2 (Cu d 82% and Cl p 11%) | C1 (Te p 53%, Cl p 24% and Cu d 14%) | 0.0303, 0.0067, 0.0068 | 0.0126 | 0.0028 | 0.0028 | weak |
| 1.612 | V1 (Cu d 88% and Cl p 11%) | C2 (Te p 50%, Cl p 27% and Cu d 14%) | 0.1099, 0.0070, 0.0321 | 0.0465 | 0.0029 | 0.0136 | weak |
| 1.670 | V3 (Cu d 83% and Cl p 11%) | C1 (Te p 53%, Cl p 24% and Cu d 14%) | 0.0000, 0.0002, 0.0373 | 0.0000 | 0.0001 | 0.0164 | weak |
| 1.731 | V4 (Cu d 83%) | C1 (Te p 53%, Cl p 24% and Cu d 14%) | 0.0007, 0.0096, 0.0057 | 0.0003 | 0.0044 | 0.0026 | weak |
| 1.794 | V5 (Cu d 86%) | C1 (Te p 53%, Cl p 24% and Cu d 14%) | 0.0005, 0.0010, 0.0008 | 0.0002 | 0.0005 | 0.0004 | forbidden |
| 1.808 | V2 (Cu d 82% and Cl p 11%) | C2 (Te p 50%, Cl p 27% and Cu d 14%) | 0.0176, 0.0081, 0.0054 | 0.0083 | 0.0039 | 0.0026 | weak |
| 1.851 | V6 (Cu d 89%) | C1 (Te p 53%, Cl p 24% and Cu d 14%) | 0.0118, 0.0001, 0.0021 | 0.0057 | 0.0000 | 0.0010 | weak |
| 1.882 | V7 (Cu d 86%) | C1 (Te p 53%, Cl p 24% and Cu d 14%) | 0.0430, 0.0003, 0.0153 | 0.0212 | 0.0002 | 0.0076 | weak |
| 1.891 | V3 (Cu d 83% and Cl p 11%) | C2 (Te p 50%, Cl p 27% and Cu d 14%) | 0.0053, 0.0019, 0.0029 | 0.0026 | 0.0009 | 0.0014 | weak |
| 1.952 | V4 (Cu d 83%) | C2 (Te p 50%, Cl p 27% and Cu d 14%) | 0.0441, 0.0010, 0.0148 | 0.0226 | 0.0005 | 0.0076 | weak |
| 1.967 | V8 (Cu d 86%) | C1 (Te p 53%, Cl p 24% and Cu d 14%) | 0.0449, 0.0066, 0.0066 | 0.0232 | 0.0034 | 0.0034 | weak |

At (0, 0, 0.5):

| ΔE (eV) | From | To | r² along x, y, z (Å²) | f along x | f along y | f along z | Kind |
| --- | --- | --- | --- | --- | --- | --- | --- |
| 1.506 | V1 (Cu d 87% and Cl p 12%) | C1 (Te p 53%, Cl p 25% and Cu d 13%) | 0.0558, 0.0024, 0.0728 | 0.0221 | 0.0009 | 0.0288 | weak |
| 1.609 | V1 (Cu d 87% and Cl p 12%) | C2 (Te p 53%, Cl p 28% and Cu d 13%) | 0.0435, 0.0064, 0.0088 | 0.0184 | 0.0027 | 0.0037 | weak |
| 1.671 | V2 (Cu d 81% and Cl p 12%) | C1 (Te p 53%, Cl p 25% and Cu d 13%) | 0.0538, 0.0226, 0.0014 | 0.0236 | 0.0099 | 0.0006 | weak |
| 1.722 | V1 (Cu d 87% and Cl p 12%) | C3 (Te p 50%, Cl p 24% and Cu d 14%) | 0.0013, 0.0005, 0.0381 | 0.0006 | 0.0002 | 0.0172 | weak |
| 1.739 | V3 (Cu d 79% and Cl p 13%) | C1 (Te p 53%, Cl p 25% and Cu d 13%) | 0.0134, 0.0181, 0.0064 | 0.0061 | 0.0083 | 0.0029 | weak |
| 1.774 | V2 (Cu d 81% and Cl p 12%) | C2 (Te p 53%, Cl p 28% and Cu d 13%) | 0.0179, 0.0324, 0.0018 | 0.0083 | 0.0151 | 0.0008 | weak |
| 1.841 | V3 (Cu d 79% and Cl p 13%) | C2 (Te p 53%, Cl p 28% and Cu d 13%) | 0.0060, 0.0031, 0.0000 | 0.0029 | 0.0015 | 0.0000 | weak |
| 1.842 | V1 (Cu d 87% and Cl p 12%) | C4 (Te p 53% and Cl p 28%) | 0.0227, 0.0064, 0.0014 | 0.0110 | 0.0031 | 0.0007 | weak |
| 1.857 | V4 (Cu d 85% and Cl p 12%) | C1 (Te p 53%, Cl p 25% and Cu d 13%) | 0.0081, 0.0063, 0.0791 | 0.0040 | 0.0031 | 0.0386 | weak |
| 1.887 | V2 (Cu d 81% and Cl p 12%) | C3 (Te p 50%, Cl p 24% and Cu d 14%) | 0.0254, 0.0092, 0.0193 | 0.0126 | 0.0045 | 0.0096 | weak |
| 1.954 | V3 (Cu d 79% and Cl p 13%) | C3 (Te p 50%, Cl p 24% and Cu d 14%) | 0.0636, 0.0024, 0.0048 | 0.0326 | 0.0012 | 0.0025 | weak |
| 1.960 | V4 (Cu d 85% and Cl p 12%) | C2 (Te p 53%, Cl p 28% and Cu d 13%) | 0.0108, 0.0259, 0.0099 | 0.0055 | 0.0133 | 0.0051 | weak |

At Γ:

| ΔE (eV) | From | To | r² along x, y, z (Å²) | f along x | f along y | f along z | Kind |
| --- | --- | --- | --- | --- | --- | --- | --- |
| 1.454 | V1 (Cu d 87% and Cl p 12%) | C1 (Te p 53%, Cl p 25% and Cu d 14%) | 0.0839, 0.0011, 0.1021 | 0.0320 | 0.0004 | 0.0390 | weak |
| 1.621 | V2 (Cu d 82% and Cl p 12%) | C1 (Te p 53%, Cl p 25% and Cu d 14%) | 0.0239, 0.0407, 0.0312 | 0.0102 | 0.0173 | 0.0133 | weak |
| 1.675 | V1 (Cu d 87% and Cl p 12%) | C2 (Te p 55%, Cl p 28% and Cu d 11%) | 0.0369, 0.0073, 0.0221 | 0.0162 | 0.0032 | 0.0097 | weak |
| 1.711 | V3 (Cu d 81% and Cl p 12%) | C1 (Te p 53%, Cl p 25% and Cu d 14%) | 0.0135, 0.0002, 0.0238 | 0.0061 | 0.0001 | 0.0107 | weak |
| 1.734 | V1 (Cu d 87% and Cl p 12%) | C3 (Te p 52%, Cl p 25% and Cu d 13%) | 0.0047, 0.0031, 0.0046 | 0.0021 | 0.0014 | 0.0021 | weak |
| 1.802 | V4 (Cu d 84% and Cl p 11%) | C1 (Te p 53%, Cl p 25% and Cu d 14%) | 0.0254, 0.0091, 0.0099 | 0.0120 | 0.0043 | 0.0047 | weak |
| 1.842 | V2 (Cu d 82% and Cl p 12%) | C2 (Te p 55%, Cl p 28% and Cu d 11%) | 0.0432, 0.0183, 0.0010 | 0.0209 | 0.0089 | 0.0005 | weak |
| 1.865 | V5 (Cu d 81%) | C1 (Te p 53%, Cl p 25% and Cu d 14%) | 0.0417, 0.0050, 0.0727 | 0.0204 | 0.0024 | 0.0356 | weak |
| 1.868 | V1 (Cu d 87% and Cl p 12%) | C4 (Te p 55% and Cl p 29%) | 0.0098, 0.0142, 0.0032 | 0.0048 | 0.0070 | 0.0016 | weak |
| 1.901 | V2 (Cu d 82% and Cl p 12%) | C3 (Te p 52%, Cl p 25% and Cu d 13%) | 0.0950, 0.0102, 0.0388 | 0.0474 | 0.0051 | 0.0193 | weak |
| 1.932 | V3 (Cu d 81% and Cl p 12%) | C2 (Te p 55%, Cl p 28% and Cu d 11%) | 0.0003, 0.0006, 0.0137 | 0.0002 | 0.0003 | 0.0070 | weak |
| 1.948 | V6 (Cu d 88% and Cl p 10%) | C1 (Te p 53%, Cl p 25% and Cu d 14%) | 0.0115, 0.0002, 0.0095 | 0.0059 | 0.0001 | 0.0048 | weak |

The lowest transition, at (0.5, 0, 0), goes from Cu d 88% and Cl p 11% to Te p 53%, Cl p 24% and Cu d 14%. It is weak, with f = 0.040 along z. The lowest allowed one at the points listed lies 0.638 eV higher, at Γ.

#### The spectrum

These are rows of VASP's imaginary part, every 0.1 eV and then every 0.5, on the 4×4×2 mesh, from just under the gap, before any shift.

```
  frequency dependent IMAGINARY DIELECTRIC FUNCTION (independent particle, no local field effects) density-density
     E(ev)      X         Y         Z        XY        YZ        ZX
    1.100000    0.000000    0.000000    0.000000    0.000000    0.000000    0.000000
    1.200000    0.000000    0.000000    0.000000    0.000000    0.000000    0.000000
    1.300000    0.000000    0.000000    0.000000    0.000000    0.000000    0.000000
    1.400000    0.002132    0.001547    0.015207   -0.000463    0.003117   -0.004106
    1.500000    0.557116    0.155547    1.071696   -0.118283    0.263441   -0.666554
    1.600000    0.365627    0.028288    0.116198    0.040774   -0.001500   -0.173326
    1.700000    0.656075    0.216443    0.332901    0.149242   -0.060978   -0.224305
    1.800000    0.450899    0.291026    0.370336    0.187008   -0.064732   -0.035911
    1.900000    1.350538    0.567779    1.540227    0.385947   -0.246826   -0.517787
    2.000000    1.490444    0.755229    1.517073    0.170693    0.095171   -0.672526
    2.100000    2.698370    0.835576    2.433133    0.713289   -0.419068   -1.250303
    2.200000    2.790073    1.120681    2.917465    0.434057   -0.377599   -0.987657
    2.300000    4.250680    1.257444    3.388077    1.283142   -0.404179   -1.652336
    2.400000    2.765948    1.194053    2.848080    1.008638   -0.289134    0.468790
    2.500000    2.000536    1.342073    3.979490    0.509896   -0.132791   -0.270104
    2.600000    1.285565    1.249686    3.082292    0.262574    0.427023    0.251350
    2.700000    1.365984    0.940695    2.567516    0.532107    0.285301    0.297318
    2.800000    1.876226    1.301296    2.587595    0.412353    0.520483    0.508054
    2.900000    1.771104    1.293363    2.362762    0.344209    0.260302   -0.118663
    3.000000    1.794098    1.567681    2.451954   -0.269932    0.467657   -0.404789
    3.100000    2.426770    2.190937    2.987526   -0.279486    0.493823   -0.374603
    3.200000    2.306936    2.154385    2.058602   -0.783928    0.093316    0.140726
    3.300000    1.971449    1.454264    1.957757   -0.611426   -0.489721    0.542278
    3.400000    1.378805    0.967755    1.321241   -0.214638   -0.246412    0.180770
    3.500000    1.152897    1.243884    1.488622   -0.014559   -0.369889    0.392624
    3.600000    1.045640    1.097384    1.378758   -0.070131   -0.254850    0.518332
    3.700000    0.982654    0.759295    0.830907   -0.015975   -0.035443    0.179000
    3.800000    0.581251    0.557501    0.597152   -0.033315    0.176490    0.070831
    3.900000    2.386698    1.220476    1.459427    0.510114    0.053820   -0.838594
    4.000000    4.367925    1.430278    1.249962    1.010742    0.196747    0.274594
    4.100000    2.109023    1.340851    1.352936    0.136894   -0.315459   -0.435377
    4.200000    2.118925    1.308945    1.590133    0.061553   -0.072837    0.439944
    4.300000    3.819402    2.298216    6.247905    0.431404    0.680205    1.187933
    4.400000    5.258948    1.992632    6.034047    0.735215   -0.565692    0.309914
    4.500000    2.313292    1.713404    2.608199    0.256249   -0.166720    0.259292
    4.600000    2.832072    2.037894    3.341541    0.118152   -0.120887    0.289272
    4.700000    2.667645    2.008171    6.838529    0.014847    0.598174    1.205270
    4.800000    3.399068    2.339025    7.065364    0.270513   -0.139834    1.093254
    4.900000    2.990582    2.248267    6.499379    0.498361   -0.076371    0.212712
    5.000000    2.817575    2.317775    5.633679    0.742136    0.182370    0.490571
    5.100000    3.358620    2.344906    4.568370    0.591923    0.206361    0.313799
    5.200000    3.705940    2.844984    5.061609    0.548194    0.159184   -0.008034
    5.300000    4.425757    2.741677    4.678311    0.403959   -0.004379   -0.550057
    5.400000    4.158209    2.475052    4.183385    0.468788   -0.363441   -0.506620
    5.500000    4.193702    2.140280    4.086008    0.305584   -0.427276   -0.351509
    5.600000    3.678526    2.124011    4.269566    0.223441   -0.155958   -0.550705
    5.700000    3.754296    2.224547    4.223993    0.168481   -0.152264   -0.274892
    5.800000    3.374688    2.246082    3.910745    0.086551   -0.034387   -0.130475
    5.900000    4.138713    2.489399    3.730422    0.361131    0.166149   -0.077625
    6.000000    3.861917    2.515821    2.756799    0.243238    0.092629    0.412979
    6.100000    3.905771    2.544947    3.047644    0.390649    0.006255    0.002920
    6.200000    3.200825    2.403483    3.043080    0.081009   -0.087014   -0.128868
    6.300000    3.166198    2.332783    2.628457    0.102467   -0.042865   -0.097432
    6.400000    2.932934    2.552438    2.367173    0.194948    0.068856   -0.027587
    6.500000    3.271795    2.679410    2.821160    0.141479    0.032155   -0.039889
    6.600000    2.744690    2.424010    2.386787    0.083740    0.071272    0.177426
    6.700000    2.719295    2.543153    2.432073   -0.014462   -0.069801    0.193863
    6.800000    2.477247    2.324922    2.176179   -0.212734    0.001811    0.197595
    6.900000    2.396539    2.316244    2.151713   -0.108514    0.068009    0.082836
    7.000000    2.900290    2.596539    2.576030   -0.039538    0.076751   -0.029703
    7.100000    2.581940    2.587257    2.456728   -0.054949    0.107081    0.006314
    7.200000    2.863666    2.630442    2.466968    0.061377    0.030669   -0.015353
    7.300000    2.804366    2.699635    2.512684    0.070378   -0.011497   -0.068677
    7.400000    3.104474    2.842261    2.499453    0.190876   -0.114085   -0.130433
    7.500000    3.052007    2.998594    2.580101    0.256406    0.031393   -0.020148
    7.600000    3.081968    2.826615    2.727182    0.354467    0.033249   -0.002793
    7.700000    3.174583    2.793629    2.551422    0.245646   -0.055150   -0.003666
    7.800000    2.737796    2.813215    2.365534    0.287447    0.054898    0.069497
    7.900000    2.839405    2.836789    2.558929    0.319965   -0.057270    0.064607
    8.000000    2.580843    2.587065    2.257595    0.235426    0.131645    0.124867
    8.100000    2.780374    2.571807    2.129606    0.382731    0.042536    0.111913
    8.200000    3.227218    2.595048    2.277146    0.474460    0.044854    0.192592
    8.300000    3.197153    2.607739    2.638641    0.350885   -0.022378    0.156474
    8.400000    3.640233    2.734911    2.519214    0.321137    0.036349    0.112593
    8.500000    3.553775    2.884981    2.738135    0.243821   -0.067345   -0.105972
    8.600000    3.354439    2.556370    2.813689    0.126271    0.025332    0.177314
    8.700000    3.603273    3.021315    2.958347    0.064466    0.089323    0.093924
    8.800000    3.786355    3.018914    2.964004    0.227021    0.026265    0.076955
    8.900000    3.712313    2.764442    2.940421    0.120505   -0.063910    0.002568
    9.000000    3.983517    2.958904    3.041136    0.049503    0.098212    0.048337
    9.100000    4.163280    3.132289    3.176702    0.237305   -0.081704    0.055620
    9.200000    3.789410    3.043288    3.228404    0.308182   -0.092471    0.028352
    9.300000    3.946993    3.483766    3.392191    0.355253   -0.076372   -0.067673
    9.400000    4.184300    3.366720    3.574380    0.073576   -0.208805    0.028397
    9.500000    4.231477    3.604076    3.571400    0.036213   -0.160519   -0.057999
    9.600000    3.732837    3.274006    3.625461   -0.129483   -0.031596    0.001082
    9.700000    4.006061    3.528079    3.874975   -0.116929    0.003036    0.069743
    9.800000    3.706167    3.550633    3.698048   -0.042472   -0.151685   -0.068906
    9.900000    3.827530    3.800006    3.978561   -0.089471   -0.116141   -0.058134
   10.000000    3.752062    3.515193    3.696219   -0.060627   -0.032218    0.011917
   10.100000    3.769654    3.529269    3.843849   -0.097024    0.006941   -0.110027
   10.200000    3.777745    3.464499    3.740374    0.070621    0.046537    0.101794
   10.300000    3.919251    3.470066    3.670961    0.016427    0.110591   -0.073699
   10.400000    3.540156    3.460450    3.456140    0.055822    0.078335    0.038052
   10.500000    3.862073    3.763206    3.583455   -0.070016    0.073363   -0.023523
   10.600000    3.690448    4.036189    3.783397   -0.102589   -0.020500   -0.250527
   10.700000    3.539273    3.925153    3.394954    0.065730   -0.044040   -0.058233
   10.800000    3.594832    3.690842    3.526622   -0.139694    0.026148   -0.256299
   10.900000    3.236021    3.827368    3.279779   -0.143637    0.031324   -0.026658
   11.000000    3.459855    3.738351    3.415685   -0.128318   -0.016161   -0.042111
   11.100000    3.504970    3.437246    3.189652   -0.066404   -0.061216   -0.006609
   11.200000    3.353493    3.376928    3.133031   -0.053175    0.025118   -0.024967
   11.300000    3.399273    3.486386    3.027831    0.022769    0.059067   -0.169338
   11.500000    3.121116    3.397553    2.967495   -0.048347   -0.021522   -0.050022
   12.000000    2.869801    3.463564    3.059373   -0.134540   -0.018075   -0.066248
   12.500000    2.599185    3.100977    2.731149   -0.193494    0.105935   -0.023108
   13.000000    2.580272    2.926529    2.568160   -0.116190   -0.070878    0.003084
   13.500000    2.175761    2.433785    2.208423   -0.121723   -0.053384   -0.039356
   14.000000    1.880359    2.328349    1.924559   -0.057027   -0.044224   -0.038629
   14.500000    1.776805    1.983227    1.743215   -0.050059    0.059958   -0.093486
   15.000000    1.478558    1.601554    1.536883   -0.050599    0.036990   -0.007934
   15.500000    1.289144    1.417426    1.318699   -0.032413    0.026070   -0.028272
   16.000000    1.241466    1.234260    1.071152   -0.034734    0.030217   -0.015866
   16.500000    1.073819    1.107270    0.997721   -0.028656    0.011008    0.021139
   17.000000    0.955788    1.035028    0.891855   -0.004360    0.026745   -0.008316
   17.500000    0.921279    0.961327    0.901974   -0.045149   -0.009539   -0.001015
   18.000000    0.779373    0.866979    0.795976    0.000429   -0.006373    0.015410
   18.500000    0.824964    0.854341    0.736169   -0.020476    0.002319   -0.020191
   19.000000    0.683279    0.787985    0.693835   -0.027010    0.012512   -0.003954
   19.500000    0.637603    0.654696    0.627048   -0.022215   -0.009573    0.007008
   20.000000    0.530992    0.593163    0.551956   -0.020358    0.016843   -0.000618
   20.500000    0.485474    0.542774    0.497495   -0.029554   -0.007362   -0.004196
   21.000000    0.470483    0.475700    0.488058   -0.006256    0.013408    0.002348
   21.500000    0.400708    0.446547    0.451143   -0.009150    0.004708   -0.005028
   22.000000    0.353820    0.429178    0.414876   -0.013826   -0.005056   -0.001415
   22.500000    0.324338    0.373834    0.372577   -0.014519   -0.009304    0.002965
   23.000000    0.296247    0.336588    0.332724   -0.004462    0.004040   -0.002863
   23.500000    0.263286    0.312677    0.301381   -0.014796    0.001427   -0.016621
```

Every transition under 30 eV was moved up by the 1.121 eV that brings the gap to HSE06's, with its dipole kept, and ε₁ was found again. That takes the mean static permittivity from 4.83 to 4.16, with principal values from 3.62 to 4.53.

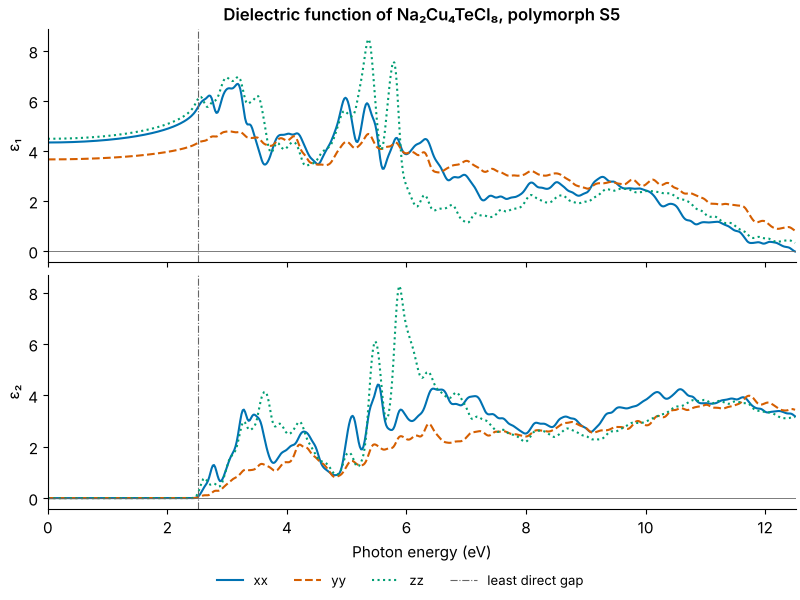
The real (top) and imaginary (bottom) diagonal parts of the dielectric tensor from independent transitions in r²SCAN+rVV10, moved up by 1.12 eV to HSE06's gap, smoothed by 0.05 eV.

The table gives the tensor that results, in the axes above, each value as a mean over 0.02 eV. The complex index is n + ik = √ε, the absorption coefficient is α = 4πk/λ, and the reflectance face on is |(√ε − 1)/(√ε + 1)|². In the table n, k and α are those of the mean of the tensor's diagonal, and R is the mean over its three principal polarisations.

| Energy (eV) | ε₁ xx | ε₁ yy | ε₁ zz | ε₁ xy | ε₁ xz | ε₁ yz | ε₂ xx | ε₂ yy | ε₂ zz | ε₂ xy | ε₂ xz | ε₂ yz | n | k | α (1/µm) | R (%) |
| --- | --- | --- | --- | --- | --- | --- | --- | --- | --- | --- | --- | --- | --- | --- | --- | --- |
| 0.0 | 4.34 | 3.66 | 4.49 | 0.18 | -0.08 | -0.01 | 0.00 | 0.00 | 0.00 | 0.00 | 0.00 | 0.00 | 2.040 | 0.000 | 0.00 | 11.7 |
| 0.5 | 4.36 | 3.68 | 4.51 | 0.18 | -0.09 | -0.01 | 0.00 | 0.00 | 0.00 | 0.00 | 0.00 | 0.00 | 2.046 | 0.000 | 0.00 | 11.8 |
| 1.0 | 4.44 | 3.72 | 4.60 | 0.19 | -0.10 | -0.01 | 0.00 | 0.00 | 0.00 | 0.00 | 0.00 | 0.00 | 2.063 | 0.000 | 0.00 | 12.0 |
| 1.5 | 4.60 | 3.81 | 4.77 | 0.21 | -0.12 | -0.01 | 0.00 | 0.00 | 0.00 | 0.00 | 0.00 | 0.00 | 2.096 | 0.000 | 0.00 | 12.5 |
| 1.6 | 4.64 | 3.83 | 4.81 | 0.21 | -0.13 | -0.01 | 0.00 | 0.00 | 0.00 | 0.00 | 0.00 | 0.00 | 2.105 | 0.000 | 0.00 | 12.6 |
| 1.7 | 4.69 | 3.86 | 4.87 | 0.22 | -0.14 | -0.01 | 0.00 | 0.00 | 0.00 | 0.00 | 0.00 | 0.00 | 2.115 | 0.000 | 0.00 | 12.8 |
| 1.8 | 4.75 | 3.89 | 4.93 | 0.22 | -0.15 | -0.01 | 0.00 | 0.00 | 0.00 | 0.00 | 0.00 | 0.00 | 2.126 | 0.000 | 0.00 | 12.9 |
| 1.9 | 4.81 | 3.92 | 5.00 | 0.23 | -0.16 | -0.01 | 0.00 | 0.00 | 0.00 | 0.00 | 0.00 | 0.00 | 2.139 | 0.000 | 0.00 | 13.1 |
| 2.0 | 4.88 | 3.96 | 5.07 | 0.24 | -0.18 | -0.01 | 0.00 | 0.00 | 0.00 | 0.00 | 0.00 | 0.00 | 2.154 | 0.000 | 0.00 | 13.3 |
| 2.1 | 4.97 | 4.01 | 5.17 | 0.25 | -0.20 | -0.01 | 0.00 | 0.00 | 0.00 | 0.00 | 0.00 | 0.00 | 2.171 | 0.000 | 0.00 | 13.6 |
| 2.2 | 5.08 | 4.06 | 5.28 | 0.26 | -0.23 | -0.01 | 0.00 | 0.00 | 0.00 | 0.00 | 0.00 | 0.00 | 2.192 | 0.000 | 0.00 | 13.9 |
| 2.3 | 5.21 | 4.12 | 5.42 | 0.28 | -0.28 | 0.00 | 0.00 | 0.00 | 0.00 | 0.00 | 0.00 | 0.00 | 2.217 | 0.000 | 0.00 | 14.2 |
| 2.4 | 5.38 | 4.19 | 5.62 | 0.29 | -0.35 | 0.01 | 0.00 | 0.00 | 0.00 | 0.00 | 0.00 | 0.00 | 2.250 | 0.000 | 0.00 | 14.7 |
| 2.5 | 5.66 | 4.30 | 5.99 | 0.30 | -0.50 | 0.05 | 0.00 | 0.00 | 0.00 | 0.00 | 0.00 | 0.00 | 2.306 | 0.000 | 0.00 | 15.5 |
| 2.6 | 6.13 | 4.41 | 6.11 | 0.30 | -0.73 | 0.04 | 0.45 | 0.15 | 1.06 | -0.09 | -0.57 | 0.25 | 2.358 | 0.118 | 3.10 | 16.3 |
| 2.7 | 6.29 | 4.49 | 5.66 | 0.60 | -0.29 | -0.23 | 0.21 | 0.02 | 0.19 | -0.05 | -0.19 | 0.05 | 2.340 | 0.030 | 0.82 | 15.9 |
| 2.8 | 4.78 | 4.42 | 5.67 | 0.70 | 0.47 | -0.37 | 1.57 | 0.34 | 0.67 | 0.00 | -0.78 | 0.10 | 2.235 | 0.193 | 5.47 | 15.0 |
| 2.9 | 6.12 | 4.78 | 6.57 | 0.73 | -0.26 | -0.26 | 0.35 | 0.19 | 0.28 | 0.10 | 0.01 | -0.02 | 2.413 | 0.057 | 1.67 | 17.0 |
| 3.0 | 6.57 | 4.78 | 7.06 | 0.51 | -0.44 | -0.01 | 1.22 | 0.54 | 1.43 | 0.39 | -0.52 | -0.30 | 2.487 | 0.214 | 6.51 | 18.3 |
| 3.1 | 6.17 | 4.71 | 6.53 | 0.34 | -0.51 | -0.21 | 1.63 | 0.70 | 1.44 | 0.28 | -0.56 | 0.07 | 2.423 | 0.259 | 8.13 | 17.6 |
| 3.2 | 6.92 | 4.76 | 7.21 | 0.81 | -0.56 | -0.58 | 2.73 | 0.79 | 2.28 | 0.56 | -1.27 | -0.29 | 2.538 | 0.381 | 12.35 | 19.5 |
| 3.3 | 4.55 | 4.53 | 5.72 | 0.12 | 0.95 | 0.31 | 4.03 | 1.22 | 3.16 | 0.62 | -1.34 | -0.64 | 2.303 | 0.609 | 20.37 | 19.4 |
| 3.4 | 5.75 | 4.59 | 6.38 | 0.62 | 0.38 | 0.12 | 3.31 | 1.14 | 2.73 | 0.87 | -1.12 | -0.29 | 2.413 | 0.496 | 17.09 | 19.0 |
| 3.5 | 4.20 | 4.63 | 6.37 | 0.22 | 1.21 | -0.01 | 2.51 | 1.03 | 2.40 | 0.77 | 0.43 | -0.10 | 2.292 | 0.432 | 15.31 | 16.7 |
| 3.6 | 3.12 | 4.26 | 5.33 | -0.78 | 0.57 | 0.64 | 2.43 | 1.31 | 3.90 | 0.79 | -0.14 | -0.22 | 2.142 | 0.595 | 21.71 | 17.1 |
| 3.7 | 3.51 | 4.25 | 3.46 | -0.28 | 1.20 | 0.87 | 1.55 | 1.26 | 3.74 | 0.17 | 0.08 | 0.19 | 2.009 | 0.543 | 20.38 | 14.6 |
| 3.8 | 4.45 | 4.28 | 4.36 | -0.23 | 0.75 | 0.21 | 1.28 | 0.91 | 2.42 | 0.54 | 0.15 | 0.32 | 2.120 | 0.363 | 13.96 | 14.3 |
| 3.9 | 4.67 | 4.55 | 3.93 | -0.51 | 0.22 | 0.07 | 1.75 | 1.26 | 2.87 | 0.46 | 0.55 | 0.62 | 2.143 | 0.458 | 18.09 | 15.5 |
| 4.0 | 4.67 | 4.28 | 4.11 | -0.64 | -0.40 | -0.01 | 1.69 | 1.40 | 2.28 | 0.42 | 0.20 | 0.36 | 2.129 | 0.420 | 17.03 | 14.9 |
| 4.1 | 4.45 | 4.65 | 4.31 | -0.85 | 0.12 | 0.05 | 2.12 | 1.50 | 2.56 | -0.17 | -0.38 | 0.39 | 2.167 | 0.475 | 19.72 | 15.5 |
| 4.2 | 4.78 | 4.20 | 4.07 | -0.50 | 0.61 | -0.32 | 2.49 | 2.71 | 3.15 | -0.26 | -0.47 | 0.36 | 2.181 | 0.638 | 27.17 | 17.4 |
| 4.3 | 4.08 | 4.08 | 3.17 | -0.44 | 0.88 | -0.73 | 2.59 | 1.94 | 2.43 | -0.75 | -0.14 | 0.21 | 2.026 | 0.573 | 24.96 | 15.0 |
| 4.4 | 3.42 | 3.37 | 3.43 | 0.21 | 0.69 | -0.70 | 2.09 | 1.52 | 2.06 | -0.50 | 0.51 | -0.32 | 1.911 | 0.495 | 22.07 | 12.3 |
| 4.5 | 3.10 | 3.12 | 3.46 | 0.84 | 0.01 | -0.01 | 2.38 | 1.78 | 1.69 | -1.01 | 0.58 | -0.71 | 1.871 | 0.522 | 23.80 | 13.3 |
| 4.6 | 3.82 | 3.39 | 4.08 | 0.65 | 0.23 | 0.05 | 1.23 | 1.46 | 1.57 | -0.09 | 0.38 | -0.40 | 1.973 | 0.360 | 16.78 | 12.0 |
| 4.7 | 4.20 | 3.46 | 4.23 | 0.42 | 0.08 | 0.18 | 1.10 | 1.16 | 1.30 | -0.03 | 0.48 | -0.29 | 2.013 | 0.295 | 14.06 | 12.2 |
| 4.8 | 4.81 | 3.84 | 4.61 | 0.44 | -0.18 | 0.12 | 0.86 | 0.75 | 0.82 | 0.00 | 0.17 | -0.01 | 2.111 | 0.191 | 9.31 | 13.0 |
| 4.9 | 5.40 | 4.06 | 5.25 | 0.74 | -0.40 | 0.25 | 0.80 | 0.99 | 0.90 | -0.31 | 0.25 | -0.20 | 2.223 | 0.201 | 9.99 | 14.8 |
| 5.0 | 5.99 | 4.30 | 5.12 | 0.67 | -0.26 | -0.02 | 2.07 | 1.14 | 1.73 | 0.41 | -0.70 | 0.09 | 2.295 | 0.359 | 18.19 | 16.3 |
| 5.1 | 5.34 | 4.01 | 4.99 | 0.08 | 1.66 | 0.36 | 2.28 | 1.40 | 1.88 | 0.53 | -0.75 | -0.18 | 2.226 | 0.416 | 21.51 | 16.4 |
| 5.2 | 4.68 | 4.28 | 6.43 | 0.05 | 0.55 | -0.08 | 2.10 | 1.33 | 1.18 | 0.12 | -0.34 | -0.24 | 2.289 | 0.336 | 17.71 | 16.4 |
| 5.3 | 5.96 | 4.51 | 7.45 | 0.39 | 0.94 | 0.18 | 1.78 | 1.24 | 1.67 | -0.04 | 0.43 | -0.05 | 2.464 | 0.317 | 17.03 | 18.2 |
| 5.4 | 5.32 | 4.80 | 8.80 | 0.40 | 0.56 | 0.32 | 3.95 | 2.14 | 5.89 | 0.36 | 1.30 | 0.67 | 2.624 | 0.761 | 41.64 | 22.6 |
| 5.5 | 5.65 | 4.10 | 5.12 | 0.52 | -0.10 | -0.50 | 4.75 | 2.04 | 6.66 | 0.62 | 0.50 | -0.30 | 2.412 | 0.929 | 51.76 | 22.4 |
| 5.6 | 2.27 | 3.97 | 3.28 | -0.23 | 0.18 | 0.42 | 3.19 | 1.80 | 3.51 | 0.40 | 0.34 | -0.37 | 1.927 | 0.735 | 41.70 | 16.3 |
| 5.7 | 3.87 | 4.16 | 6.41 | -0.13 | 0.38 | 0.27 | 2.74 | 2.04 | 2.90 | 0.21 | 0.29 | -0.03 | 2.266 | 0.566 | 32.68 | 17.4 |
| 5.8 | 4.56 | 4.43 | 8.53 | 0.28 | 0.73 | 0.65 | 2.39 | 1.82 | 5.29 | -0.07 | 0.93 | 0.31 | 2.498 | 0.634 | 37.24 | 19.9 |
| 5.9 | 3.91 | 3.93 | 2.38 | 0.34 | -0.68 | -0.73 | 3.73 | 2.46 | 8.57 | 0.15 | 1.61 | 0.31 | 2.167 | 1.136 | 67.91 | 23.4 |
| 6.0 | 3.75 | 3.82 | 2.51 | 0.32 | -0.71 | -0.27 | 3.26 | 2.30 | 7.03 | 0.53 | 0.34 | 0.03 | 2.090 | 1.004 | 61.07 | 21.1 |
| 6.1 | 4.01 | 3.98 | 1.92 | 0.28 | -0.31 | 0.17 | 2.95 | 2.40 | 6.06 | 0.63 | 0.41 | 0.08 | 2.042 | 0.932 | 57.60 | 20.4 |
| 6.2 | 4.27 | 3.66 | 1.63 | -0.08 | -0.84 | -0.15 | 3.35 | 2.45 | 4.65 | 0.58 | 0.40 | 0.19 | 1.988 | 0.876 | 55.04 | 19.6 |
| 6.3 | 4.60 | 4.20 | 2.57 | -0.14 | -0.81 | -0.19 | 3.55 | 2.59 | 4.79 | 0.60 | 0.11 | 0.16 | 2.126 | 0.856 | 54.67 | 20.1 |
| 6.4 | 4.22 | 3.22 | 1.63 | -0.18 | -0.79 | -0.36 | 4.40 | 3.03 | 5.07 | 0.37 | -0.50 | 0.11 | 2.022 | 1.031 | 66.89 | 21.5 |
| 6.5 | 3.61 | 3.22 | 1.71 | -0.15 | -0.23 | -0.32 | 4.16 | 2.54 | 4.26 | 0.45 | -0.57 | -0.28 | 1.934 | 0.944 | 62.19 | 19.0 |
| 6.6 | 3.26 | 3.15 | 1.72 | -0.39 | -0.29 | 0.03 | 4.38 | 2.19 | 4.23 | 0.42 | -0.25 | -0.42 | 1.900 | 0.947 | 63.37 | 18.9 |
| 6.7 | 2.58 | 3.28 | 1.89 | -0.21 | 0.13 | 0.10 | 3.77 | 2.18 | 3.76 | 0.09 | -0.48 | -0.04 | 1.834 | 0.883 | 59.98 | 17.3 |
| 6.8 | 3.05 | 3.45 | 1.97 | -0.07 | 0.12 | 0.05 | 3.76 | 2.27 | 4.20 | 0.12 | -0.22 | -0.13 | 1.904 | 0.895 | 61.70 | 18.1 |
| 6.9 | 2.84 | 3.46 | 1.26 | -0.09 | 0.29 | 0.15 | 3.60 | 2.18 | 3.87 | 0.18 | -0.22 | 0.06 | 1.818 | 0.885 | 61.92 | 17.9 |
| 7.0 | 3.16 | 3.69 | 1.21 | -0.05 | 0.22 | 0.16 | 3.90 | 2.27 | 3.46 | 0.34 | -0.09 | 0.08 | 1.854 | 0.865 | 61.39 | 17.9 |
| 7.1 | 2.71 | 3.41 | 1.43 | -0.17 | 0.24 | -0.10 | 3.99 | 2.62 | 2.87 | 0.29 | 0.30 | 0.14 | 1.811 | 0.872 | 62.76 | 17.0 |
| 7.2 | 2.20 | 3.27 | 1.25 | -0.26 | -0.24 | -0.11 | 4.00 | 2.61 | 3.30 | 0.43 | 0.31 | 0.12 | 1.765 | 0.935 | 68.26 | 18.0 |
| 7.3 | 1.90 | 3.04 | 1.48 | -0.35 | -0.06 | -0.06 | 3.34 | 2.53 | 3.05 | 0.11 | -0.20 | -0.08 | 1.704 | 0.873 | 64.61 | 16.3 |
| 7.4 | 2.29 | 3.27 | 1.30 | -0.22 | -0.03 | 0.03 | 3.29 | 2.33 | 2.79 | 0.07 | -0.07 | -0.02 | 1.718 | 0.815 | 61.16 | 15.5 |
| 7.5 | 1.97 | 3.13 | 1.35 | -0.04 | 0.27 | 0.06 | 3.21 | 2.65 | 2.54 | 0.10 | -0.18 | 0.04 | 1.685 | 0.831 | 63.20 | 15.3 |
| 7.6 | 2.30 | 3.20 | 1.73 | -0.16 | 0.07 | 0.02 | 3.23 | 2.71 | 2.80 | 0.09 | 0.02 | 0.03 | 1.760 | 0.828 | 63.81 | 15.6 |
| 7.7 | 2.05 | 2.95 | 1.56 | -0.20 | 0.31 | -0.01 | 2.87 | 2.61 | 2.47 | 0.13 | 0.10 | 0.05 | 1.677 | 0.790 | 61.63 | 14.3 |
| 7.8 | 2.07 | 3.05 | 1.66 | -0.34 | 0.14 | -0.07 | 2.82 | 2.54 | 2.49 | 0.09 | 0.14 | -0.04 | 1.691 | 0.774 | 61.18 | 14.2 |
| 7.9 | 2.21 | 2.98 | 1.66 | -0.25 | -0.04 | 0.04 | 2.61 | 2.36 | 2.29 | -0.12 | 0.24 | 0.01 | 1.675 | 0.721 | 57.76 | 13.0 |
| 8.0 | 2.50 | 3.05 | 2.05 | -0.01 | -0.04 | 0.06 | 2.37 | 2.27 | 2.06 | -0.12 | 0.07 | 0.03 | 1.720 | 0.649 | 52.62 | 12.1 |
| 8.1 | 2.79 | 3.21 | 2.26 | -0.02 | -0.12 | 0.03 | 2.78 | 2.56 | 2.63 | -0.01 | -0.02 | 0.11 | 1.814 | 0.732 | 60.10 | 14.3 |
| 8.2 | 2.30 | 2.97 | 1.96 | 0.12 | 0.09 | -0.14 | 2.91 | 2.63 | 2.59 | 0.00 | -0.03 | 0.12 | 1.736 | 0.780 | 64.84 | 14.4 |
| 8.3 | 2.45 | 3.02 | 1.88 | 0.13 | -0.10 | -0.06 | 2.92 | 2.62 | 2.60 | 0.07 | 0.05 | -0.05 | 1.747 | 0.777 | 65.36 | 14.4 |
| 8.4 | 2.52 | 3.14 | 1.93 | 0.07 | -0.14 | -0.06 | 2.66 | 2.49 | 2.40 | 0.10 | 0.03 | -0.05 | 1.746 | 0.720 | 61.32 | 13.5 |
| 8.5 | 2.96 | 3.19 | 2.26 | 0.12 | 0.05 | -0.04 | 2.86 | 2.71 | 2.35 | 0.12 | -0.11 | -0.14 | 1.824 | 0.724 | 62.41 | 14.2 |
| 8.6 | 2.59 | 3.08 | 2.28 | 0.14 | -0.05 | 0.03 | 2.96 | 2.90 | 2.50 | 0.23 | 0.03 | -0.03 | 1.802 | 0.773 | 67.36 | 14.7 |
| 8.7 | 2.35 | 2.81 | 2.03 | 0.20 | 0.13 | 0.09 | 3.22 | 2.86 | 2.82 | 0.27 | -0.08 | -0.07 | 1.762 | 0.842 | 74.22 | 15.5 |
| 8.8 | 2.37 | 2.53 | 1.93 | 0.08 | 0.10 | 0.10 | 3.32 | 3.09 | 2.76 | 0.20 | -0.06 | -0.18 | 1.745 | 0.876 | 78.14 | 15.9 |
| 8.9 | 2.12 | 2.53 | 1.80 | 0.06 | 0.11 | 0.02 | 2.94 | 2.92 | 2.55 | 0.28 | 0.07 | 0.11 | 1.686 | 0.832 | 75.03 | 14.7 |
| 9.0 | 2.36 | 2.55 | 2.06 | -0.13 | 0.04 | 0.01 | 2.90 | 2.87 | 2.48 | 0.44 | 0.08 | -0.03 | 1.720 | 0.799 | 72.92 | 14.4 |
| 9.1 | 2.70 | 2.65 | 2.13 | -0.04 | 0.06 | 0.16 | 2.49 | 2.52 | 2.19 | 0.23 | 0.13 | 0.05 | 1.726 | 0.695 | 64.14 | 12.8 |
| 9.2 | 2.81 | 2.71 | 2.08 | 0.04 | 0.06 | -0.05 | 2.75 | 2.58 | 2.26 | 0.33 | 0.10 | 0.10 | 1.748 | 0.724 | 67.48 | 13.4 |
| 9.3 | 3.04 | 2.67 | 2.39 | -0.04 | 0.03 | -0.02 | 3.08 | 2.55 | 2.24 | 0.44 | 0.22 | 0.03 | 1.797 | 0.729 | 68.76 | 13.9 |
| 9.4 | 2.69 | 2.76 | 2.46 | -0.22 | -0.12 | -0.10 | 3.34 | 2.63 | 2.71 | 0.33 | 0.23 | 0.00 | 1.810 | 0.799 | 76.16 | 15.2 |
| 9.5 | 2.85 | 2.64 | 2.39 | -0.31 | -0.18 | -0.05 | 3.67 | 2.80 | 2.53 | 0.37 | 0.17 | 0.01 | 1.818 | 0.824 | 79.38 | 15.7 |
| 9.6 | 2.53 | 2.71 | 2.46 | -0.33 | -0.19 | -0.08 | 3.53 | 2.80 | 2.72 | 0.23 | -0.02 | 0.01 | 1.806 | 0.834 | 81.17 | 15.8 |
| 9.7 | 2.48 | 2.71 | 2.48 | -0.33 | 0.00 | 0.03 | 3.38 | 2.58 | 2.80 | 0.17 | 0.13 | 0.03 | 1.794 | 0.813 | 79.98 | 15.4 |
| 9.8 | 2.49 | 2.94 | 2.36 | -0.27 | 0.00 | -0.02 | 3.55 | 2.89 | 3.00 | 0.07 | 0.04 | 0.09 | 1.827 | 0.861 | 85.54 | 16.4 |
| 9.9 | 2.54 | 2.57 | 2.36 | -0.15 | -0.16 | -0.08 | 3.66 | 3.03 | 2.92 | 0.18 | 0.10 | 0.03 | 1.810 | 0.885 | 88.77 | 16.6 |
| 10.0 | 2.36 | 2.61 | 2.39 | -0.26 | -0.11 | -0.05 | 3.80 | 2.81 | 2.91 | 0.16 | 0.02 | -0.04 | 1.798 | 0.883 | 89.47 | 16.5 |
| 10.1 | 2.28 | 2.91 | 2.35 | -0.27 | 0.04 | 0.02 | 4.00 | 2.88 | 3.07 | 0.09 | -0.04 | 0.10 | 1.826 | 0.908 | 92.97 | 17.2 |
| 10.2 | 2.05 | 2.66 | 2.39 | -0.01 | -0.11 | -0.30 | 4.18 | 3.25 | 3.11 | 0.14 | 0.07 | 0.07 | 1.817 | 0.967 | 99.94 | 18.2 |
| 10.3 | 1.73 | 2.63 | 2.30 | -0.18 | -0.05 | -0.02 | 3.82 | 3.02 | 3.19 | 0.33 | 0.01 | -0.14 | 1.766 | 0.948 | 98.95 | 17.6 |
| 10.4 | 1.94 | 2.78 | 2.34 | -0.38 | -0.08 | -0.02 | 3.87 | 3.40 | 3.36 | 0.38 | -0.04 | -0.09 | 1.817 | 0.974 | 102.70 | 18.4 |
| 10.5 | 1.89 | 2.50 | 2.17 | -0.52 | 0.00 | -0.06 | 3.98 | 3.20 | 3.52 | 0.12 | 0.03 | -0.14 | 1.785 | 0.999 | 106.31 | 18.7 |
| 10.6 | 1.45 | 2.38 | 2.09 | -0.39 | -0.08 | 0.11 | 4.24 | 3.49 | 3.51 | 0.01 | -0.04 | -0.24 | 1.761 | 1.063 | 114.19 | 19.7 |
| 10.7 | 1.11 | 2.26 | 1.94 | -0.39 | -0.05 | 0.09 | 4.01 | 3.42 | 3.80 | -0.12 | 0.05 | -0.02 | 1.718 | 1.088 | 118.03 | 20.2 |
| 10.8 | 1.08 | 2.23 | 1.79 | -0.25 | 0.03 | 0.05 | 4.08 | 3.52 | 3.90 | -0.12 | 0.05 | -0.04 | 1.716 | 1.117 | 122.23 | 20.7 |
| 10.9 | 1.19 | 2.14 | 1.63 | -0.20 | -0.15 | -0.10 | 3.66 | 3.61 | 3.70 | -0.03 | 0.02 | -0.08 | 1.683 | 1.087 | 120.09 | 19.9 |
| 11.0 | 1.23 | 2.15 | 1.50 | -0.27 | -0.03 | 0.17 | 3.65 | 3.65 | 3.86 | 0.00 | -0.12 | -0.16 | 1.686 | 1.104 | 123.07 | 20.3 |
| 11.1 | 1.24 | 1.88 | 1.43 | -0.16 | 0.00 | 0.13 | 3.65 | 3.49 | 3.60 | -0.06 | -0.03 | 0.01 | 1.644 | 1.089 | 122.52 | 19.7 |
| 11.2 | 1.23 | 1.90 | 1.40 | -0.20 | -0.14 | 0.06 | 3.59 | 3.56 | 3.74 | -0.08 | -0.01 | 0.05 | 1.650 | 1.101 | 124.94 | 20.0 |
| 11.3 | 1.03 | 1.90 | 1.14 | -0.15 | 0.08 | 0.09 | 3.81 | 3.40 | 3.76 | 0.06 | 0.06 | 0.04 | 1.621 | 1.127 | 129.09 | 20.5 |
| 11.4 | 0.97 | 1.76 | 1.14 | -0.11 | -0.24 | 0.02 | 3.90 | 3.61 | 3.61 | -0.05 | 0.11 | 0.09 | 1.614 | 1.148 | 132.65 | 21.0 |
| 11.5 | 0.60 | 1.71 | 0.79 | -0.25 | -0.11 | 0.05 | 3.81 | 3.66 | 3.79 | 0.11 | 0.04 | 0.08 | 1.569 | 1.195 | 139.34 | 22.2 |
| 11.6 | 0.68 | 1.82 | 0.73 | -0.24 | -0.22 | -0.06 | 4.02 | 3.66 | 3.73 | -0.05 | 0.01 | 0.07 | 1.586 | 1.199 | 141.02 | 22.3 |
| 11.7 | 0.26 | 1.61 | 0.72 | -0.27 | -0.14 | -0.06 | 3.94 | 4.14 | 3.82 | -0.03 | -0.25 | -0.01 | 1.569 | 1.264 | 149.92 | 23.9 |
| 11.8 | 0.34 | 1.20 | 0.48 | -0.25 | -0.05 | 0.02 | 3.57 | 4.00 | 3.39 | 0.07 | -0.03 | -0.05 | 1.481 | 1.233 | 147.45 | 23.1 |
| 11.9 | 0.49 | 1.24 | 0.68 | -0.33 | -0.11 | 0.03 | 3.47 | 3.58 | 3.34 | -0.09 | -0.17 | -0.02 | 1.477 | 1.173 | 141.52 | 21.6 |
| 12.0 | 0.24 | 1.29 | 0.50 | -0.25 | 0.09 | 0.02 | 3.24 | 3.68 | 3.22 | -0.12 | -0.04 | 0.06 | 1.436 | 1.177 | 143.09 | 22.0 |
| 12.1 | 0.38 | 0.98 | 0.46 | -0.08 | -0.01 | -0.02 | 3.43 | 3.70 | 3.42 | -0.23 | -0.03 | 0.04 | 1.445 | 1.218 | 149.33 | 22.6 |
| 12.2 | 0.39 | 0.82 | 0.36 | -0.08 | 0.00 | -0.01 | 3.43 | 3.58 | 3.25 | -0.10 | -0.02 | 0.01 | 1.411 | 1.212 | 149.90 | 22.6 |
| 12.3 | 0.21 | 0.93 | 0.46 | -0.12 | -0.08 | 0.00 | 3.43 | 3.46 | 3.15 | -0.08 | -0.02 | 0.00 | 1.400 | 1.195 | 148.93 | 22.2 |
| 12.4 | 0.25 | 1.04 | 0.42 | -0.21 | -0.03 | 0.05 | 3.23 | 3.40 | 3.06 | 0.12 | -0.16 | 0.02 | 1.387 | 1.164 | 146.27 | 21.6 |
| 12.5 | -0.04 | 0.76 | 0.26 | -0.19 | 0.07 | 0.03 | 3.10 | 3.38 | 3.13 | -0.06 | -0.08 | 0.06 | 1.331 | 1.203 | 152.35 | 22.9 |
| 13.0 | -0.03 | 0.59 | 0.27 | -0.24 | -0.05 | -0.15 | 2.96 | 3.26 | 2.93 | -0.17 | 0.00 | -0.01 | 1.292 | 1.180 | 155.42 | 22.5 |
| 13.5 | -0.03 | 0.17 | 0.05 | -0.03 | 0.08 | 0.02 | 2.64 | 3.21 | 2.74 | -0.12 | 0.13 | 0.03 | 1.210 | 1.184 | 161.96 | 23.1 |
| 14.0 | -0.13 | -0.15 | -0.37 | 0.07 | -0.06 | -0.07 | 2.62 | 2.97 | 2.59 | -0.19 | 0.11 | -0.13 | 1.122 | 1.214 | 172.33 | 25.0 |
| 14.5 | -0.74 | -0.45 | -0.40 | -0.15 | 0.06 | 0.10 | 2.78 | 2.75 | 2.36 | 0.14 | -0.07 | -0.15 | 1.038 | 1.268 | 186.30 | 27.8 |
| 15.0 | -0.53 | -0.57 | -0.57 | 0.05 | -0.11 | 0.03 | 1.86 | 2.18 | 1.99 | -0.10 | 0.04 | -0.02 | 0.875 | 1.149 | 174.74 | 27.6 |
| 15.5 | -0.55 | -0.60 | -0.59 | -0.08 | -0.02 | 0.11 | 1.70 | 1.91 | 1.70 | -0.02 | -0.04 | 0.04 | 0.801 | 1.104 | 173.41 | 28.3 |
| 16.0 | -0.51 | -0.65 | -0.56 | -0.01 | -0.01 | -0.03 | 1.48 | 1.67 | 1.48 | -0.02 | 0.06 | 0.06 | 0.733 | 1.053 | 170.78 | 28.7 |
| 16.5 | -0.43 | -0.43 | -0.44 | -0.02 | -0.06 | 0.00 | 1.37 | 1.51 | 1.31 | -0.04 | -0.03 | 0.01 | 0.718 | 0.974 | 162.91 | 26.5 |
| 17.0 | -0.35 | -0.45 | -0.35 | 0.00 | 0.01 | 0.03 | 1.26 | 1.33 | 1.18 | -0.02 | -0.05 | 0.02 | 0.681 | 0.920 | 158.58 | 25.8 |
| 17.5 | -0.32 | -0.33 | -0.29 | -0.03 | 0.01 | 0.00 | 1.12 | 1.19 | 1.04 | 0.00 | 0.00 | 0.03 | 0.650 | 0.859 | 152.41 | 24.9 |
| 18.0 | -0.27 | -0.25 | -0.26 | -0.01 | 0.00 | -0.03 | 0.97 | 1.07 | 0.96 | -0.03 | 0.00 | -0.01 | 0.622 | 0.804 | 146.65 | 24.1 |
| 18.5 | -0.20 | -0.24 | -0.14 | -0.02 | -0.01 | 0.00 | 0.95 | 1.03 | 0.91 | 0.00 | 0.01 | -0.02 | 0.629 | 0.767 | 143.77 | 22.4 |
| 19.0 | -0.20 | -0.21 | -0.14 | -0.01 | -0.01 | 0.01 | 0.86 | 0.88 | 0.86 | 0.06 | 0.04 | 0.05 | 0.592 | 0.732 | 141.05 | 23.0 |
| 19.5 | -0.17 | -0.13 | -0.13 | -0.01 | 0.00 | 0.02 | 0.79 | 0.80 | 0.81 | -0.01 | -0.03 | -0.02 | 0.578 | 0.691 | 136.62 | 22.1 |
| 20.0 | -0.13 | -0.12 | -0.15 | -0.01 | 0.00 | -0.01 | 0.66 | 0.74 | 0.69 | -0.02 | 0.01 | 0.00 | 0.537 | 0.649 | 131.51 | 22.9 |
| 20.5 | -0.09 | -0.11 | -0.06 | 0.00 | 0.01 | 0.00 | 0.63 | 0.69 | 0.60 | 0.00 | 0.00 | 0.00 | 0.529 | 0.606 | 125.83 | 21.7 |
| 21.0 | -0.05 | -0.08 | 0.01 | 0.00 | -0.01 | 0.01 | 0.60 | 0.62 | 0.56 | -0.01 | 0.01 | 0.00 | 0.526 | 0.564 | 120.13 | 20.5 |
| 21.5 | -0.05 | -0.01 | 0.02 | -0.01 | -0.01 | 0.01 | 0.51 | 0.56 | 0.56 | -0.02 | 0.00 | 0.00 | 0.514 | 0.529 | 115.25 | 20.2 |
| 22.0 | 0.00 | -0.01 | 0.05 | 0.02 | -0.02 | -0.01 | 0.46 | 0.49 | 0.49 | -0.01 | 0.01 | 0.01 | 0.496 | 0.482 | 107.55 | 19.7 |
| 22.5 | 0.03 | 0.04 | 0.10 | 0.00 | -0.01 | 0.00 | 0.42 | 0.46 | 0.45 | -0.01 | -0.01 | 0.00 | 0.501 | 0.441 | 100.58 | 18.2 |
| 23.0 | 0.07 | 0.09 | 0.09 | 0.00 | 0.00 | 0.00 | 0.39 | 0.42 | 0.44 | -0.01 | -0.01 | 0.00 | 0.504 | 0.412 | 95.99 | 17.1 |
| 23.5 | 0.12 | 0.11 | 0.12 | 0.01 | 0.01 | -0.01 | 0.35 | 0.37 | 0.38 | -0.01 | 0.00 | 0.00 | 0.499 | 0.366 | 87.16 | 16.2 |
| 24.0 | 0.14 | 0.15 | 0.15 | 0.01 | 0.00 | 0.00 | 0.29 | 0.34 | 0.34 | -0.01 | 0.00 | 0.01 | 0.504 | 0.324 | 78.86 | 14.9 |
| 24.5 | 0.17 | 0.16 | 0.15 | 0.00 | -0.01 | 0.00 | 0.27 | 0.33 | 0.31 | -0.02 | 0.00 | 0.01 | 0.502 | 0.302 | 74.97 | 14.5 |

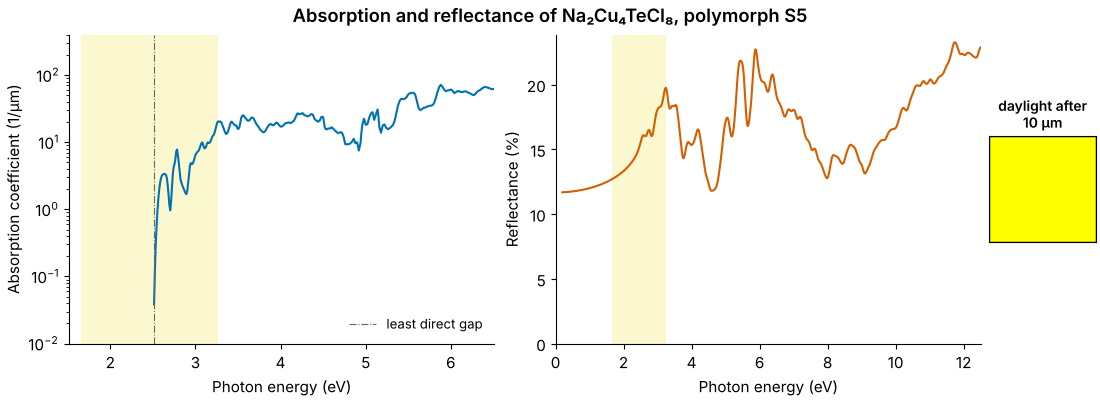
The absorption coefficient of the mean permittivity (left), and the reflectance face on as a mean over polarisations, smoothed by 0.05 eV (middle), moved up by 1.12 eV to HSE06's gap. Yellow marks the visible range. The square is the colour of daylight after 10 µm of the crystal, with no loss to reflection.

Daylight that has passed 10 µm of the crystal has the CIELAB coordinates L* 98, a* -24, b* 115, which is yellow. With no shift it has L* 0, a* 0, b* 0, which is black. Daylight and the eye are the CIE's standards, D65 and the observer of 1931.

These are the most prominent peaks of the mean ε₂ between bands below 13 eV, after smoothing by 0.1 eV. The shares are those of the transitions within 0.25 eV of each, by the shells on which they start and end.

| Energy (eV) | ε₂ | Largest shares |
| --- | --- | --- |
| 3.56 | 2.51 | Cu d → Te p 47%, Cu d → Cl p 24% and Cu d → Cu d 11% |
| 4.24 | 2.34 | Cu d → Te p 32%, Cu d → Cl p 23% and Cu d → Cu d 16% |
| 5.50 | 3.61 | Cl p → Te p 18%, Cu d → Cl p 12% and Cu d → Cu s 11% |
| 5.92 | 4.21 | Cl p → Te p 27%, Cl p → Cl p 14% and Cu d → Cu s 10% |
| 8.72 | 2.89 | Cu d → Cl p 12%, Cu d → Cu p 11% and Cu d → Cu s 11% |
| 11.64 | 3.78 | Cl p → Cl p 12%, Cl p → Cu p 12% and Cl p → Cu s 10% |

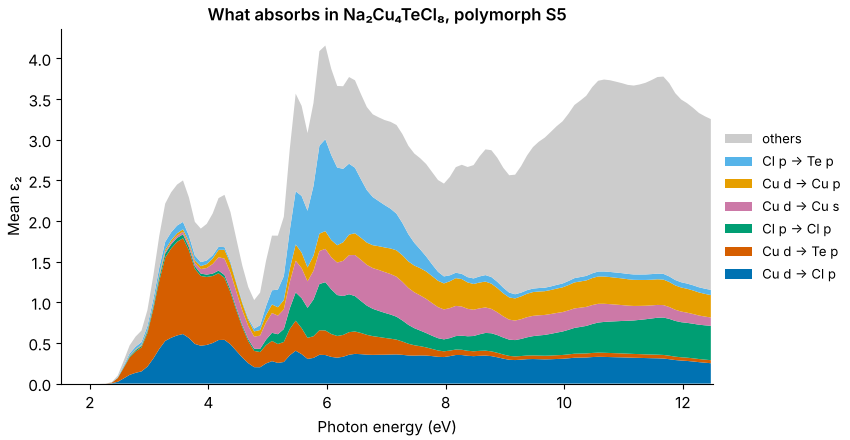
The mean ε₂, moved up by 1.12 eV to HSE06's gap, smoothed by 0.1 eV and split by the shells on which its transitions start and end. The shares are those at the coarser mesh's points, by the states' weights in the atoms' spheres.

#### Energy loss and films

A fast electron loses energy in proportion to −Im(1/ε), which peaks at a plasmon, where ε₁ passes through zero. A peak at which ε₁ stays far from zero comes from transitions between bands, and the main plasmon can lie above the range shown. Local fields, which are left out, move such peaks, and transitions above 30 eV count here only by their static part. The curve is highest near the end of its range, and isn't reliable there, since local fields can damp such a rise strongly and the calculated bands are running out.

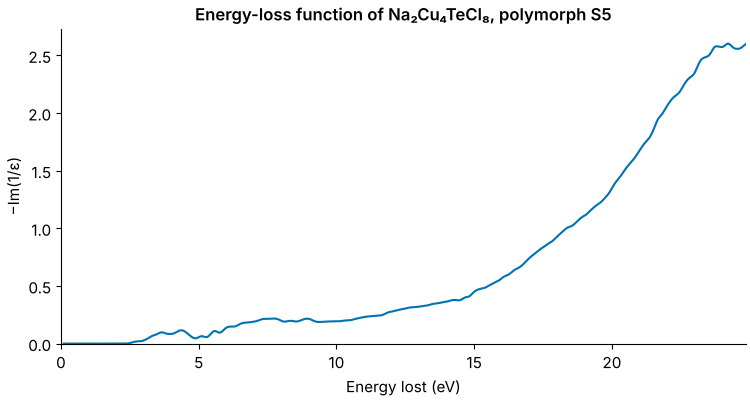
The loss function of the mean permittivity, as fast electrons would see it at small angles, moved up by 1.12 eV to HSE06's gap, smoothed by 0.1 eV.

A free-standing film of thickness d passes the share |(1 − r²) e^(iδ) / (1 − r² e^(2iδ))|² of the light, with r = (√ε − 1)/(√ε + 1) and δ = 2π √ε d/λ. The table gives it in %, for the mean permittivity.

| Wavelength (nm) | 50 nm | 200 nm | 1000 nm |
| --- | --- | --- | --- |
| 193 | 3.1 | 0.0 | 0.0 |
| 248 | 32.7 | 1.8 | 0.0 |
| 355 | 30.5 | 2.8 | 0.0 |
| 405 | 36.9 | 10.3 | 0.0 |
| 486 | 49.9 | 77.7 | 28.9 |
| 589 | 61.9 | 57.9 | 61.5 |
| 656 | 66.3 | 68.3 | 59.0 |
| 1064 | 82.8 | 79.4 | 93.7 |
| 1550 | 90.9 | 62.2 | 67.3 |
| 2500 | 96.2 | 69.2 | 66.6 |

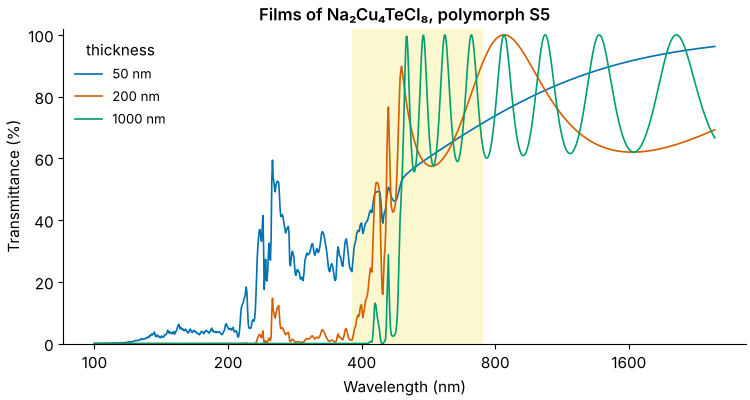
The transmittance of free-standing films of fine grains, with their interference fringes, moved up by 1.12 eV to HSE06's gap. Yellow marks the visible range.

#### Refractive index

Under the gap the principal indices are the roots of the tensor's eigenvalues, and the birefringence is the greatest less the least. The lattice's part, which lowers the index in the infrared, is left out.

| Wavelength (nm) | Least | Middle | Greatest | Mean | Birefringence |
| --- | --- | --- | --- | --- | --- |
| 589 | 1.986 | 2.212 | 2.306 | 2.168 | 0.320 |
| 656 | 1.965 | 2.180 | 2.258 | 2.134 | 0.292 |
| 1064 | 1.923 | 2.115 | 2.169 | 2.069 | 0.246 |
| 1550 | 1.912 | 2.097 | 2.147 | 2.052 | 0.235 |
| 2500 | 1.906 | 2.088 | 2.136 | 2.043 | 0.230 |
| 5000 | 1.903 | 2.084 | 2.130 | 2.039 | 0.227 |

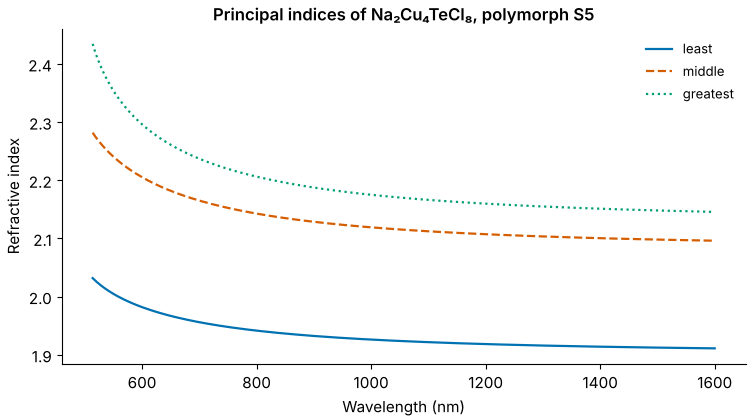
The three principal refractive indices where the crystal doesn't absorb by direct transitions, moved up by 1.12 eV to HSE06's gap. The lattice's part is left out.

Up to 1.89 eV the mean permittivity fits Sellmeier's form n² = 2.8961 + 1.2666 λ²/(λ² − 0.10463), with λ in µm, and misses by 2.8e-04 as a root mean square. From it come the group index, n − λ dn/dλ, and the dispersion of the group velocity, λ³/(2πc²) d²n/dλ². The lattice's part, which turns the dispersion negative in the infrared, is left out.

| Wavelength (nm) | Index | Group index | Dispersion (fs²/mm) |
| --- | --- | --- | --- |
| 1064 | 2.072 | 2.140 | 436 |
| 1550 | 2.054 | 2.084 | 255 |
| 2500 | 2.046 | 2.056 | 145 |

#### Excitons

The gap is indirect, so this is the exciton between the two band edges, and not the one that light makes directly. The band structure's run gave the edges' curvatures along x, y and z, as inverse masses in units of the free electron's: 0.094, 0.168, 0.010 for holes and 0.472, 0.325, 0.388 for electrons. Their means are 0.091 and 0.395, so the reduced mass is μ = 1/(0.091 + 0.395) = 2.059. With the electronic permittivity ε = 4.16, the hydrogen model binds an exciton by 13.606 eV × μ/ε² = 1617 meV, at a radius of 0.529 Å × ε/μ = 1.1 Å. That radius is under 8 Å, the least at which the model is trusted here, so the number only says that the exciton is tightly bound.

#### As a solar absorber

A film of thickness d with a mirror behind it absorbs the share 1 − exp(−2αd) of each energy in the standard spectrum AM1.5G (ASTM G173, 1000 W/m²), which gives its short-circuit current J. Its dark current is taken as the emission of a perfect absorber with its gap of 2.4776 eV, without spin–orbit coupling, at 300 K: J₀ = 2πq (kT)³ (x² + 2x + 2) exp(−x)/(h³c²) = 6.13e-36 mA/cm², with q the electron's charge and x the gap over kT. So a weak edge lowers the current, and isn't allowed to raise the open-circuit voltage, V = kT ln(J/J₀ + 1)/q. The efficiency is the greatest power on the diode's curve, J × V × the fill factor, over the sunlight's. All the sunlight above the gap would give 6.5 mA/cm² and 13.0%, which is Shockley and Queisser's limit. Defects, reflection and transport are left out.

| Thickness (nm) | J (mA/cm²) | Share of the light above the gap (%) | V (V) | Fill factor | Efficiency (%) |
| --- | --- | --- | --- | --- | --- |
| 50 | 2.35 | 36 | 2.118 | 0.935 | 4.7 |
| 100 | 3.39 | 52 | 2.128 | 0.935 | 6.7 |
| 200 | 4.39 | 68 | 2.134 | 0.935 | 8.8 |
| 500 | 5.36 | 83 | 2.139 | 0.935 | 10.7 |
| 1000 | 5.70 | 88 | 2.141 | 0.935 | 11.4 |
| 2000 | 5.85 | 90 | 2.142 | 0.935 | 11.7 |
| 5000 | 5.95 | 92 | 2.142 | 0.935 | 11.9 |

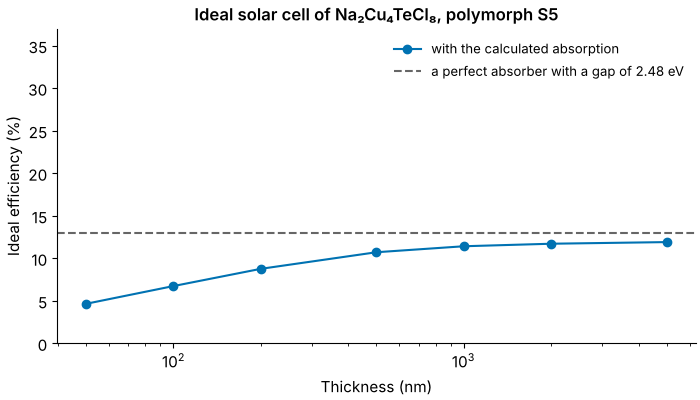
An ideal solar cell's efficiency against the film's thickness, with two passes of the light and a perfect absorber's dark current.

#### Error bars

Each value was found again from the coarser mesh's spectrum, and with the gap raised by its own error bar. Its error bar is the root of the sum of the two changes' squares. That covers the sampling of the Brillouin zone alone. The last column has each value with r²SCAN+rVV10's own gap, and so shows how much it hangs on the functional. Neither covers excitons, local fields or the lattice's motion.

|  | Finer mesh | Coarser mesh | Gap raised by its error bar | ± | With no shift |
| --- | --- | --- | --- | --- | --- |
| Mean electronic permittivity after the shift | 4.162 | 4.224 | 4.161 | 0.062 | 4.834 |
| Least principal permittivity | 3.618 | 3.655 | 3.617 | 0.037 | 4.087 |
| Greatest principal permittivity | 4.532 | 4.614 | 4.530 | 0.082 | 5.371 |
| Mean index at 589 nm | 2.1681 | 2.1869 | 2.1676 | 0.0188 | – |
| Birefringence at 589 nm without local fields | 0.3202 | 0.3342 | 0.3198 | 0.0141 | – |
| Energy at which absorption first reaches 1 per µm (eV) | 2.554 | 2.545 | 2.557 | 0.009 | 1.450 |
| Absorption 0.5 eV above the least direct gap (1/µm) | 6.92 | 5.33 | 6.91 | 1.59 | 4.26 |
| Absorption 1 eV above the least direct gap (1/µm) | 16.51 | 18.68 | 16.60 | 2.17 | 10.91 |
| Ideal solar efficiency of a 500 nm film (%) | 10.72 | 10.00 | 10.71 | 0.71 | 27.91 |
| Ideal solar efficiency of a 2 µm film (%) | 11.72 | 10.84 | 11.70 | 0.87 | 31.29 |
| Solar limit of a perfect absorber with the same gap (%) | 13.00 | 13.00 | 12.95 | 0.04 | 33.65 |
| Reflectance at 589 nm (%) | 13.58 | 13.86 | 13.58 | 0.27 | 20.75 |

The error bar of HSE06's gaps is the 0.0023 eV between its two meshes, and covers the mesh alone.

#### Limits

The shift rests on HSE06. Another hybrid can give another gap, which the error bars don't cover.

The exciton's radius is too small for the hydrogen model, so its binding is only a rough size.

Local fields differ between the axes, so they can change the birefringence by far more than its error bar here. A self-consistent response to a field includes them, and this spectrum doesn't.



Further known sources of error: the limited number of empty bands.

## Carrier masses of Na2Cu4TeCl8 (S5)

The bands are VASP's, in r²SCAN, with a Hubbard U where the polymorph has one.

The values are those of state S5, which stands for the polymorph.

### The bands

The cell, in Å, is the one relaxed in r²SCAN+rVV10, with 30 atoms. Tensors below are in its Cartesian frame, directions in square brackets are the nearest short multiples of its vectors, within 8°, and k-points are fractions of its reciprocal vectors.

```
    6.7961     0.0966    -0.0172
   -0.4546     7.0982     0.0507
   -0.2724    -0.4387    13.6999
```

The density was found in r²SCAN without spin–orbit coupling, in VASP, with plane waves to 500 eV on a 4×4×2 mesh. rVV10, which serves the forces, is left out.

VASP printed these iterations, with the energy, its change and the residuals:

```
       N       E                     dE             d eps       ncg     rms          rms(c)
DAV:   1    -0.278599840990E+03   -0.27860E+03   -0.14673E+01  9030   0.329E+01    0.127E+01
DAV:   2    -0.277450842841E+03    0.11490E+01   -0.12358E+01  7935   0.499E+01    0.791E+00
DAV:   3    -0.277310420249E+03    0.14042E+00   -0.22101E+00  8955   0.132E+01    0.307E+00
DAV:   4    -0.277338860109E+03   -0.28440E-01   -0.41362E-01 10005   0.493E+00    0.222E+00
DAV:   5    -0.277333021453E+03    0.58387E-02   -0.90826E-02  8400   0.336E+00    0.728E-01
DAV:   6    -0.277333706844E+03   -0.68539E-03   -0.25510E-02  8880   0.119E+00    0.404E-01
DAV:   7    -0.277333679223E+03    0.27621E-04   -0.34537E-03  9225   0.568E-01    0.298E-01
DAV:   8    -0.277333639717E+03    0.39506E-04   -0.11759E-03  8880   0.393E-01    0.188E-01
DAV:   9    -0.277333503853E+03    0.13586E-03   -0.58043E-04  6585   0.196E-01    0.532E-02
DAV:  10    -0.277333488355E+03    0.15498E-04   -0.65627E-05  3900   0.969E-02    0.462E-02
DAV:  11    -0.277333476266E+03    0.12089E-04   -0.38061E-05  3900   0.532E-02    0.252E-02
DAV:  12    -0.277333470608E+03    0.56579E-05   -0.20301E-05  3900   0.331E-02
   1 F= -.27733347E+03 E0= -.27733347E+03  d E =-.180286E-20
```

Transport needs the bands' slopes within a few kT of each edge, which a uniform mesh smooths over where a valley is narrow. So the levels were found on a 6×6×4 mesh. No band bends sharply enough near an edge to need a finer spacing there. The mesh has 76 distinct k-points. 22 valence and 5 conduction bands come within 1.2 eV of the edges, and BoltzTraP2 fitted each by a Fourier series that reaches 101 Å in real space. The density, the levels and the fit took 841 s on 60 CPUs (Intel Xeon).

These are the levels in eV that VASP returned at those k-points, beginning with the nearest to either edge. V1 is the highest valence level and C1 the lowest conduction level.

| k | V3 | V2 | V1 | C1 | C2 | C3 |
| --- | --- | --- | --- | --- | --- | --- |
| (0.5, 0, 0) | 2.4653 | 2.5472 | 2.7447 | 4.1362 | 4.3524 | 4.7325 |
| (0, 0, 0.5) | 2.5457 | 2.6137 | 2.7800 | 4.2851 | 4.3832 | 4.5031 |
| (0, 0, 0.25) | 2.5355 | 2.6128 | 2.7796 | 4.2540 | 4.4177 | 4.5099 |
| (0, 0, 0) | 2.5212 | 2.6114 | 2.7793 | 4.2300 | 4.4487 | 4.5144 |
| (0.167, 0, −0.25) | 2.5217 | 2.5878 | 2.7727 | 4.2540 | 4.3691 | 4.5670 |
| (0.167, 0, 0.5) | 2.5410 | 2.5797 | 2.7721 | 4.2532 | 4.3674 | 4.5616 |
| (0.167, 0, 0) | 2.5182 | 2.5773 | 2.7714 | 4.2218 | 4.4025 | 4.5804 |
| (0.167, 0, 0.25) | 2.5425 | 2.5666 | 2.7708 | 4.2222 | 4.3988 | 4.5727 |
| (0.167, 0.167, −0.25) | 2.4767 | 2.5939 | 2.7707 | 4.2580 | 4.3641 | 4.6005 |
| (0.167, 0.167, 0.5) | 2.5071 | 2.5712 | 2.7703 | 4.2556 | 4.3649 | 4.5964 |
| (0.167, 0.167, 0) | 2.4660 | 2.5954 | 2.7698 | 4.2277 | 4.3956 | 4.5983 |
| (0.167, 0.167, 0.25) | 2.4963 | 2.5746 | 2.7694 | 4.2268 | 4.3944 | 4.5940 |
| (0, 0.167, −0.25) | 2.5191 | 2.6155 | 2.7669 | 4.2759 | 4.4095 | 4.5290 |
| (0, 0.167, 0.5) | 2.5359 | 2.6028 | 2.7666 | 4.2995 | 4.3851 | 4.5245 |
| (0, 0.167, 0) | 2.5016 | 2.6175 | 2.7657 | 4.2433 | 4.4507 | 4.5345 |
| (0, 0.167, 0.25) | 2.5208 | 2.6062 | 2.7655 | 4.2590 | 4.4316 | 4.5319 |
| (0.5, 0, 0.25) | 2.4679 | 2.5431 | 2.7419 | 4.1521 | 4.3445 | 4.7271 |
| (0.333, 0.167, −0.25) | 2.4613 | 2.5475 | 2.7602 | 4.1946 | 4.3551 | 4.6853 |
| (0.333, 0.167, 0) | 2.4575 | 2.5536 | 2.7599 | 4.1837 | 4.3621 | 4.6818 |
| (0.333, 0.167, 0.5) | 2.4829 | 2.5280 | 2.7588 | 4.2034 | 4.3517 | 4.6951 |
| (0.333, 0.167, 0.25) | 2.4722 | 2.5395 | 2.7584 | 4.1918 | 4.3593 | 4.6893 |
| (0.333, 0.333, 0) | 2.4283 | 2.5449 | 2.7565 | 4.2246 | 4.3848 | 4.6890 |
| (0.5, 0.167, 0) | 2.4507 | 2.5372 | 2.7447 | 4.1601 | 4.3668 | 4.7299 |
| (0.333, 0.333, 0.25) | 2.4500 | 2.5234 | 2.7557 | 4.2279 | 4.3869 | 4.6967 |
| (0.333, 0.333, −0.25) | 2.4350 | 2.5338 | 2.7555 | 4.2307 | 4.3780 | 4.6935 |
| (0.333, 0, −0.25) | 2.4857 | 2.5550 | 2.7552 | 4.1913 | 4.3497 | 4.6708 |
| (0.333, 0.333, 0.5) | 2.4693 | 2.4999 | 2.7547 | 4.2340 | 4.3801 | 4.7034 |
| (0.333, 0, 0) | 2.4754 | 2.5558 | 2.7534 | 4.1733 | 4.3608 | 4.6698 |
| (0.5, 0.5, 0) | 2.4496 | 2.4894 | 2.7524 | 4.2307 | 4.4052 | 4.7176 |
| (0.167, −0.167, −0.25) | 2.5271 | 2.5711 | 2.7523 | 4.2736 | 4.3974 | 4.5649 |
| (0.167, −0.167, 0) | 2.5287 | 2.5666 | 2.7520 | 4.2452 | 4.4262 | 4.5774 |
| (0.167, −0.167, 0.5) | 2.5413 | 2.5647 | 2.7519 | 4.2851 | 4.3820 | 4.5634 |
| (0.333, 0, 0.5) | 2.5004 | 2.5459 | 2.7519 | 4.1991 | 4.3455 | 4.6761 |
| (0.5, 0.5, 0.25) | 2.4496 | 2.4914 | 2.7517 | 4.2322 | 4.4046 | 4.7195 |
| (0.167, −0.167, 0.25) | 2.5399 | 2.5636 | 2.7516 | 4.2535 | 4.4132 | 4.5755 |
| (0.5, 0.5, 0.5) | 2.4493 | 2.4932 | 2.7509 | 4.2339 | 4.4040 | 4.7216 |
| (0.167, 0.333, 0) | 2.4346 | 2.6067 | 2.7501 | 4.2575 | 4.4066 | 4.6142 |
| (0.167, 0.333, −0.25) | 2.4437 | 2.5900 | 2.7499 | 4.2842 | 4.3777 | 4.6254 |
| (0.333, 0, 0.25) | 2.4872 | 2.5492 | 2.7499 | 4.1801 | 4.3575 | 4.6737 |
| (0.5, 0.167, −0.25) | 2.4532 | 2.5294 | 2.7409 | 4.1666 | 4.3646 | 4.7269 |
| (0.167, 0.333, 0.25) | 2.4565 | 2.5773 | 2.7493 | 4.2592 | 4.4061 | 4.6152 |
| (0.167, 0.333, 0.5) | 2.4824 | 2.5480 | 2.7490 | 4.2857 | 4.3779 | 4.6265 |
| (0.5, 0.333, 0) | 2.4381 | 2.5120 | 2.7486 | 4.2073 | 4.3932 | 4.7227 |
| (0.5, 0.333, 0.25) | 2.4559 | 2.5020 | 2.7478 | 4.2194 | 4.3876 | 4.7202 |
| (0.5, 0, 0.5) | 2.4748 | 2.5373 | 2.7392 | 4.1700 | 4.3349 | 4.7218 |
| (0.5, 0.333, −0.25) | 2.4379 | 2.5061 | 2.7460 | 4.2066 | 4.3943 | 4.7236 |
| (0.333, 0.5, 0) | 2.4494 | 2.5223 | 2.7454 | 4.2536 | 4.4081 | 4.6821 |
| (0.5, 0.333, 0.5) | 2.4595 | 2.4933 | 2.7453 | 4.2187 | 4.3887 | 4.7210 |
| (0.333, 0.5, 0.25) | 2.4618 | 2.5038 | 2.7451 | 4.2519 | 4.4115 | 4.6886 |
| (0.333, 0.5, −0.25) | 2.4516 | 2.5155 | 2.7448 | 4.2627 | 4.3960 | 4.6862 |
| (0.333, 0.5, 0.5) | 2.4695 | 2.4908 | 2.7445 | 4.2605 | 4.3999 | 4.6941 |
| (0.5, 0.167, 0.25) | 2.4598 | 2.5294 | 2.7436 | 4.1794 | 4.3572 | 4.7240 |
| (0.333, −0.167, −0.25) | 2.4865 | 2.5360 | 2.7411 | 4.2246 | 4.3720 | 4.6655 |
| (0.333, −0.167, 0) | 2.4711 | 2.5411 | 2.7403 | 4.2029 | 4.3873 | 4.6667 |
| (0.5, 0.167, 0.5) | 2.4698 | 2.5169 | 2.7397 | 4.1868 | 4.3542 | 4.7210 |
| (0, 0.333, −0.25) | 2.4823 | 2.6156 | 2.7378 | 4.2999 | 4.4127 | 4.5681 |
| (0, 0.333, 0.5) | 2.5150 | 2.5814 | 2.7374 | 4.3282 | 4.3842 | 4.5644 |
| (0, 0.333, 0) | 2.4583 | 2.6331 | 2.7370 | 4.2693 | 4.4481 | 4.5670 |
| (0.333, −0.167, 0.5) | 2.4967 | 2.5268 | 2.7369 | 4.2280 | 4.3699 | 4.6671 |
| (0, 0.333, 0.25) | 2.4840 | 2.6085 | 2.7368 | 4.2852 | 4.4309 | 4.5641 |
| (0.333, −0.167, 0.25) | 2.4777 | 2.5362 | 2.7359 | 4.2059 | 4.3855 | 4.6671 |
| (0.333, −0.333, 0) | 2.4803 | 2.5087 | 2.7355 | 4.2422 | 4.4118 | 4.6716 |
| (0.333, −0.333, −0.25) | 2.4835 | 2.5044 | 2.7349 | 4.2597 | 4.3955 | 4.6733 |
| (0.333, −0.333, 0.25) | 2.4768 | 2.5047 | 2.7337 | 4.2415 | 4.4118 | 4.6747 |
| (0.333, −0.333, 0.5) | 2.4796 | 2.4998 | 2.7331 | 4.2586 | 4.3957 | 4.6773 |
| (0.167, −0.333, 0.5) | 2.5119 | 2.5455 | 2.7306 | 4.3162 | 4.3900 | 4.5950 |
| (0.167, −0.333, 0.25) | 2.5007 | 2.5672 | 2.7304 | 4.2855 | 4.4231 | 4.5990 |
| (0.167, −0.333, −0.25) | 2.4920 | 2.5685 | 2.7303 | 4.2974 | 4.4129 | 4.5911 |
| (0.167, 0.5, −0.25) | 2.4558 | 2.5791 | 2.7301 | 4.3045 | 4.3982 | 4.6178 |
| (0.167, −0.333, 0) | 2.4888 | 2.5828 | 2.7299 | 4.2734 | 4.4400 | 4.5948 |
| (0.167, 0.5, 0.5) | 2.4869 | 2.5369 | 2.7298 | 4.3144 | 4.3886 | 4.6233 |
| (0.167, 0.5, 0) | 2.4471 | 2.6014 | 2.7297 | 4.2802 | 4.4267 | 4.6125 |
| (0.167, 0.5, 0.25) | 2.4610 | 2.5745 | 2.7295 | 4.2869 | 4.4199 | 4.6177 |
| (0, 0.5, 0.5) | 2.5044 | 2.5716 | 2.7215 | 4.3435 | 4.3812 | 4.5819 |
| (0, 0.5, 0.25) | 2.4632 | 2.6148 | 2.7214 | 4.3050 | 4.4201 | 4.5810 |
| (0, 0.5, 0) | 2.4377 | 2.6421 | 2.7211 | 4.2828 | 4.4435 | 4.5796 |

BoltzTraP2 returned 2.7800 eV for the valence band's top and 4.1363 eV for the conduction band's bottom. Their difference is a gap of 1.356 eV, against 1.357 eV in the run that relaxed the cell, which had rVV10 and other settings. A semilocal gap is too narrow, and a hybrid functional widens it by mixing in exact exchange. In separate runs in our DFT code, the dielectric-dependent hybrid of r²SCAN made this state's gap 1.923 eV wider than r²SCAN did, so for transport the two sides were moved that much further apart. That matters only for carriers that heat excites across it, and leaves the masses as they are.

A series can swing between its points, so 40 further k-points beside the edges were calculated and kept out of the fit:

| k | V1 calculated | V1 fitted | C1 calculated | C1 fitted |
| --- | --- | --- | --- | --- |
| (0.005, −0.012, −0.011) | 2.7792 | 2.7792 | 4.2302 | 4.2302 |
| (−0.026, −0.009, 0.028) | 2.7792 | 2.7792 | 4.2309 | 4.2310 |
| (−0.016, 0.032, −0.071) | 2.7786 | 2.7785 | 4.2327 | 4.2329 |
| (−0.068, 0.059, 0.057) | 2.7747 | 2.7746 | 4.2362 | 4.2367 |
| (0.005, −0.012, 0.239) | 2.7795 | 2.7795 | 4.2522 | 4.2524 |
| (−0.026, −0.009, 0.278) | 2.7796 | 2.7797 | 4.2638 | 4.2622 |
| (−0.016, 0.032, 0.179) | 2.7785 | 2.7785 | 4.2446 | 4.2442 |
| (−0.068, 0.059, 0.307) | 2.7749 | 2.7750 | 4.2727 | 4.2700 |
| (0.005, −0.012, 0.489) | 2.7799 | 2.7799 | 4.2851 | 4.2851 |
| (−0.026, −0.009, −0.472) | 2.7798 | 2.7799 | 4.2818 | 4.2826 |
| (−0.016, 0.032, 0.429) | 2.7790 | 2.7791 | 4.2827 | 4.2821 |
| (−0.068, 0.059, −0.443) | 2.7752 | 2.7753 | 4.2778 | 4.2794 |
| (0.171, −0.012, 0.489) | 2.7707 | 2.7707 | 4.2518 | 4.2520 |
| (0.14, −0.009, −0.472) | 2.7740 | 2.7740 | 4.2651 | 4.2639 |
| (0.15, 0.032, 0.429) | 2.7747 | 2.7747 | 4.2452 | 4.2475 |
| (0.099, 0.059, −0.443) | 2.7781 | 2.7782 | 4.2761 | 4.2731 |
| (0.171, −0.012, −0.261) | 2.7714 | 2.7715 | 4.2549 | 4.2547 |
| (0.14, −0.009, −0.222) | 2.7740 | 2.7741 | 4.2554 | 4.2554 |
| (0.15, 0.032, −0.321) | 2.7755 | 2.7755 | 4.2638 | 4.2610 |
| (0.099, 0.059, −0.193) | 2.7778 | 2.7779 | 4.2542 | 4.2540 |
| (−0.495, −0.012, −0.011) | 2.7448 | 2.7447 | 4.1364 | 4.1364 |
| (0.474, −0.009, 0.028) | 2.7446 | 2.7446 | 4.1375 | 4.1377 |
| (0.484, 0.032, −0.071) | 2.7448 | 2.7447 | 4.1383 | 4.1384 |
| (0.432, 0.059, 0.057) | 2.7475 | 2.7476 | 4.1454 | 4.1462 |
| (−0.495, −0.012, 0.239) | 2.7422 | 2.7421 | 4.1507 | 4.1507 |
| (0.474, −0.009, 0.278) | 2.7409 | 2.7410 | 4.1551 | 4.1554 |
| (0.484, 0.032, 0.179) | 2.7434 | 2.7434 | 4.1470 | 4.1472 |
| (0.432, 0.059, 0.307) | 2.7443 | 2.7445 | 4.1650 | 4.1655 |
| (−0.495, −0.012, 0.489) | 2.7392 | 2.7393 | 4.1700 | 4.1700 |
| (0.474, −0.009, −0.472) | 2.7396 | 2.7396 | 4.1709 | 4.1708 |
| (0.484, 0.032, 0.429) | 2.7399 | 2.7399 | 4.1693 | 4.1692 |
| (0.432, 0.059, −0.443) | 2.7443 | 2.7443 | 4.1740 | 4.1736 |
| (−0.495, 0.155, −0.011) | 2.7442 | 2.7442 | 4.1571 | 4.1571 |
| (0.474, 0.158, 0.028) | 2.7467 | 2.7468 | 4.1581 | 4.1583 |
| (0.484, 0.199, −0.071) | 2.7456 | 2.7457 | 4.1663 | 4.1663 |
| (0.432, 0.226, 0.057) | 2.7515 | 2.7517 | 4.1793 | 4.1798 |
| (−0.495, 0.155, −0.261) | 2.7402 | 2.7402 | 4.1654 | 4.1655 |
| (0.474, 0.158, −0.222) | 2.7439 | 2.7439 | 4.1623 | 4.1623 |
| (0.484, 0.199, −0.321) | 2.7420 | 2.7421 | 4.1784 | 4.1786 |
| (0.432, 0.226, −0.193) | 2.7499 | 2.7500 | 4.1788 | 4.1789 |

Over all the bands, weighted by how near each level is to its edge, the root mean square miss is 0.6 meV. The series doesn't overshoot the calculated edges.

### Valleys and band edges

A valley is a minimum of a band's distance from the gap. Minima with a barrier of under 15 meV between them count as one valley, which is placed at a point of symmetry if it holds one, and its depth is that of its lowest point. These lie within 0.3 eV of their edge. Copies are those that symmetry makes, less any that are joined in that way, and more copies or bands hold more carriers at the same energy.

| Carriers | k | Depth (eV) | Copies | Bands |
| --- | --- | --- | --- | --- |
| holes | (0, 0, 0.5) | 0.000 | 1 | 1 |
| holes | (0, 0.5, 0) | 0.138 | 1 | 1 |
| holes | (0, 0, 0.5) | 0.226 | 1 | 1 |
| electrons | (0.5, 0, 0) | 0.000 | 1 | 1 |
| electrons | (0.5, 0, 0.5) | 0.199 | 1 | 1 |

The highest valence band is 0.06 eV wide among the calculated points, and the lowest conduction band 0.21 eV.

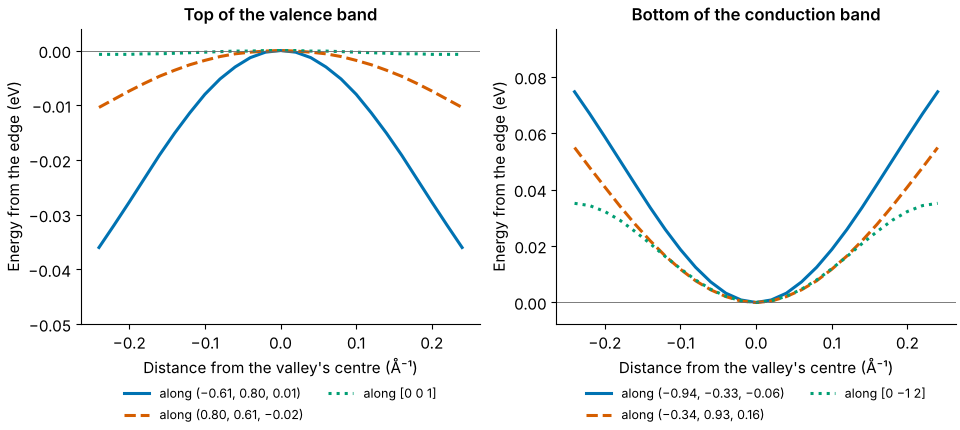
The interpolated bands of Na2Cu4TeCl8 (S5) near each edge, in r²SCAN, along the three principal axes of that side's conductivity. Thick lines are the band at the edge, and thin ones any of the next three that come into view. The two panels have their own scales.

The band at the holes' edge, in eV from that edge, through k = (0, 0, 0.5):

| Distance (Å⁻¹) | Along (−0.61, 0.80, 0.01) | Along (0.80, 0.61, −0.02) | Along [0 0 1] |
| --- | --- | --- | --- |
| −0.24 | −0.0360 | −0.0104 | −0.0007 |
| −0.22 | −0.0319 | −0.0089 | −0.0007 |
| −0.20 | −0.0277 | −0.0074 | −0.0007 |
| −0.18 | −0.0234 | −0.0060 | −0.0006 |
| −0.16 | −0.0191 | −0.0047 | −0.0006 |
| −0.14 | −0.0151 | −0.0036 | −0.0005 |
| −0.12 | −0.0114 | −0.0026 | −0.0004 |
| −0.10 | −0.0080 | −0.0018 | −0.0003 |
| −0.08 | −0.0052 | −0.0011 | −0.0002 |
| −0.06 | −0.0030 | −0.0006 | −0.0001 |
| −0.04 | −0.0013 | −0.0003 | −0.0001 |
| −0.02 | −0.0003 | −0.0001 | 0.0000 |
| 0.00 | 0.0000 | 0.0000 | 0.0000 |
| 0.02 | −0.0003 | −0.0001 | 0.0000 |
| 0.04 | −0.0013 | −0.0003 | −0.0001 |
| 0.06 | −0.0030 | −0.0006 | −0.0001 |
| 0.08 | −0.0052 | −0.0011 | −0.0002 |
| 0.10 | −0.0080 | −0.0018 | −0.0003 |
| 0.12 | −0.0114 | −0.0026 | −0.0004 |
| 0.14 | −0.0151 | −0.0036 | −0.0005 |
| 0.16 | −0.0191 | −0.0047 | −0.0006 |
| 0.18 | −0.0234 | −0.0060 | −0.0006 |
| 0.20 | −0.0277 | −0.0074 | −0.0007 |
| 0.22 | −0.0319 | −0.0089 | −0.0007 |
| 0.24 | −0.0360 | −0.0104 | −0.0007 |

Its rise is its mean move away from the gap at ±0.04 Å⁻¹, and a parabola has m/mₑ = 3.81 eV Å² × k² over that rise. These masses are the fitted series' at this one point, and the next section's average over all the warm carriers. A rise that is smaller than the fit's miss of 0.6 meV gives only a rough one.

| Along | Rise (meV) | Mass (mₑ) |
| --- | --- | --- |
| (−0.61, 0.80, 0.01) | 1.30 | 4.7 |
| (0.80, 0.61, −0.02) | 0.30 | 20 |
| [0 0 1] | 0.10 | flat |

The band at the electrons' edge, in eV from that edge, through k = (0.5, 0, 0):

| Distance (Å⁻¹) | Along (−0.94, −0.33, −0.06) | Along (−0.34, 0.93, 0.16) | Along [0 −1 2] |
| --- | --- | --- | --- |
| −0.24 | 0.0747 | 0.0549 | 0.0351 |
| −0.22 | 0.0669 | 0.0478 | 0.0343 |
| −0.20 | 0.0587 | 0.0409 | 0.0322 |
| −0.18 | 0.0503 | 0.0341 | 0.0291 |
| −0.16 | 0.0419 | 0.0277 | 0.0251 |
| −0.14 | 0.0336 | 0.0218 | 0.0208 |
| −0.12 | 0.0258 | 0.0164 | 0.0162 |
| −0.10 | 0.0187 | 0.0117 | 0.0119 |
| −0.08 | 0.0124 | 0.0076 | 0.0079 |
| −0.06 | 0.0072 | 0.0044 | 0.0046 |
| −0.04 | 0.0032 | 0.0020 | 0.0021 |
| −0.02 | 0.0008 | 0.0004 | 0.0005 |
| 0.00 | −0.0001 | −0.0001 | −0.0001 |
| 0.02 | 0.0008 | 0.0004 | 0.0005 |
| 0.04 | 0.0032 | 0.0020 | 0.0021 |
| 0.06 | 0.0072 | 0.0044 | 0.0046 |
| 0.08 | 0.0124 | 0.0076 | 0.0079 |
| 0.10 | 0.0187 | 0.0117 | 0.0119 |
| 0.12 | 0.0258 | 0.0164 | 0.0162 |
| 0.14 | 0.0336 | 0.0218 | 0.0208 |
| 0.16 | 0.0419 | 0.0277 | 0.0251 |
| 0.18 | 0.0503 | 0.0341 | 0.0291 |
| 0.20 | 0.0587 | 0.0409 | 0.0322 |
| 0.22 | 0.0669 | 0.0478 | 0.0343 |
| 0.24 | 0.0747 | 0.0549 | 0.0351 |

Its rises and masses are found in the same way.

| Along | Rise (meV) | Mass (mₑ) |
| --- | --- | --- |
| (−0.94, −0.33, −0.06) | 3.30 | 1.8 |
| (−0.34, 0.93, 0.16) | 2.10 | 2.9 |
| [0 −1 2] | 2.20 | 2.8 |

### Effective masses

The mass that counts for conduction averages over every valley and band that the carriers occupy. With one time τ between collisions, σ = ne²τ/m, so the calculated σ/τ and n give the tensor 1/m without any knowledge of τ.

For holes at 300 K, BoltzTraP2 returned these densities and conductivities, with σ/τ in 10¹⁶ S/(m s):

| Fermi level into the band (eV) | Holes per cm³ | xx | xy | xz | yy | yz | zz |
| --- | --- | --- | --- | --- | --- | --- | --- |
| −0.290 | 1.42×10¹⁶ | 0.0013 | −0.0011 | 0.0000 | 0.0019 | 0.0000 | 0.0000 |
| −0.270 | 3.07×10¹⁶ | 0.0028 | −0.0025 | 0.0000 | 0.0042 | 0.0000 | 0.0001 |
| −0.250 | 6.66×10¹⁶ | 0.0062 | −0.0054 | −0.0001 | 0.0091 | 0.0001 | 0.0002 |
| −0.230 | 1.44×10¹⁷ | 0.0133 | −0.0117 | −0.0002 | 0.0198 | 0.0001 | 0.0004 |
| −0.210 | 3.13×10¹⁷ | 0.0289 | −0.0253 | −0.0005 | 0.0429 | 0.0003 | 0.0009 |
| −0.190 | 6.78×10¹⁷ | 0.0627 | −0.0549 | −0.0011 | 0.0929 | 0.0007 | 0.0020 |
| −0.170 | 1.47×10¹⁸ | 0.1358 | −0.1189 | −0.0023 | 0.2013 | 0.0014 | 0.0044 |
| −0.150 | 3.18×10¹⁸ | 0.2939 | −0.2574 | −0.0050 | 0.4357 | 0.0031 | 0.0095 |
| −0.130 | 6.89×10¹⁸ | 0.6352 | −0.5564 | −0.0108 | 0.9416 | 0.0066 | 0.0207 |
| −0.110 | 1.49×10¹⁹ | 1.3681 | −1.1987 | −0.0233 | 2.0278 | 0.0142 | 0.0446 |
| −0.090 | 3.20×10¹⁹ | 2.9253 | −2.5641 | −0.0500 | 4.3340 | 0.0304 | 0.0958 |
| −0.070 | 6.83×10¹⁹ | 6.1586 | −5.4025 | −0.1054 | 9.1170 | 0.0638 | 0.2039 |

Between those rows, the 1.0×10¹⁷ holes per cm³ of a net doping of 10¹⁷ have this σ/τ, in the same unit:

```
    0.009239    -0.008099    -0.000158
   -0.008099     0.013704     0.000096
   -0.000158     0.000096     0.000297
```

Dividing by ne²/mₑ = 0.2818, also in that unit, gives 1/m in 1/mₑ:

```
    0.03279    -0.02874    -0.00056
   -0.02874     0.04863     0.00034
   -0.00056     0.00034     0.00105
```

Its principal masses are 14 along (−0.61, 0.80, 0.01), over 30 along (0.80, 0.61, −0.02) and over 30 along [0 0 1]. The conductivity mass of grains side by side is their harmonic mean, 36.4 mₑ, which says only that the band is flat and its carriers are localised. The Fermi level lies 0.239 eV from the edge, inside the gap, where one parabolic band of free electrons would hold 2.38×10¹⁵ per cm³. The density-of-states mass is therefore (1.00×10¹⁷/2.38×10¹⁵)^(2/3) = 12.1 mₑ.

With four different tenths of the k-points left out of the fit, though never the two at the edges, the conductivity mass is 36.50, 36.52, 36.38 and 36.50. Its largest change, 0.14 mₑ, is taken as the error from the sampling.

For electrons at 300 K, BoltzTraP2 returned these densities and conductivities, with σ/τ in 10¹⁶ S/(m s):

| Fermi level into the band (eV) | Electrons per cm³ | xx | xy | xz | yy | yz | zz |
| --- | --- | --- | --- | --- | --- | --- | --- |
| −0.250 | 1.13×10¹⁶ | 0.0080 | 0.0011 | 0.0002 | 0.0052 | 0.0004 | 0.0031 |
| −0.230 | 2.44×10¹⁶ | 0.0174 | 0.0024 | 0.0005 | 0.0113 | 0.0008 | 0.0067 |
| −0.210 | 5.29×10¹⁶ | 0.0378 | 0.0053 | 0.0011 | 0.0244 | 0.0018 | 0.0146 |
| −0.190 | 1.15×10¹⁷ | 0.0820 | 0.0114 | 0.0023 | 0.0530 | 0.0039 | 0.0317 |
| −0.170 | 2.49×10¹⁷ | 0.1776 | 0.0247 | 0.0051 | 0.1148 | 0.0085 | 0.0688 |
| −0.150 | 5.38×10¹⁷ | 0.3847 | 0.0536 | 0.0110 | 0.2487 | 0.0184 | 0.1489 |
| −0.130 | 1.17×10¹⁸ | 0.8327 | 0.1159 | 0.0237 | 0.5384 | 0.0398 | 0.3222 |
| −0.110 | 2.52×10¹⁸ | 1.7995 | 0.2504 | 0.0511 | 1.1633 | 0.0857 | 0.6956 |
| −0.090 | 5.44×10¹⁸ | 3.8749 | 0.5386 | 0.1093 | 2.5045 | 0.1833 | 1.4948 |
| −0.070 | 1.17×10¹⁹ | 8.2822 | 1.1491 | 0.2305 | 5.3507 | 0.3864 | 3.1815 |
| −0.050 | 2.48×10¹⁹ | 17.4331 | 2.4090 | 0.4717 | 11.2523 | 0.7900 | 6.6391 |
| −0.030 | 5.16×10¹⁹ | 35.6178 | 4.8794 | 0.9059 | 22.9437 | 1.5202 | 13.3416 |

Between those rows, the 1.0×10¹⁷ electrons per cm³ of a net doping of 10¹⁷ have this σ/τ, in the same unit:

```
    0.071467     0.009950     0.002039
    0.009950     0.046209     0.003420
    0.002039     0.003420     0.027669
```

Dividing by ne²/mₑ = 0.2818, also in that unit, gives 1/m in 1/mₑ:

```
    0.25361     0.03531     0.00723
    0.03531     0.16398     0.01214
    0.00723     0.01214     0.09819
```

Its principal masses are 3.8 along (0.94, 0.33, 0.06), 6.5 along (−0.34, 0.93, 0.16) and 10 along [0 −1 2]. The conductivity mass of grains side by side is their harmonic mean, 5.82 mₑ. The Fermi level lies 0.194 eV from the edge, inside the gap, where one parabolic band of free electrons would hold 1.41×10¹⁶ per cm³. The density-of-states mass is therefore (1.00×10¹⁷/1.41×10¹⁶)^(2/3) = 3.70 mₑ.

With four different tenths of the k-points left out of the fit, though never the two at the edges, the conductivity mass is 5.821, 5.883, 5.869 and 5.786. Its largest change, 0.067 mₑ, is taken as the error from the sampling. BoltzTraP2's four fits and sums, for both carriers, took 15 s on 4 CPUs (AMD EPYC).

Hotter carriers reach further from the edge, where a band is no longer a parabola and other valleys begin:

| Carriers | T (K) | Lightest | Middle | Heaviest | Conductivity mass | Density-of-states mass |
| --- | --- | --- | --- | --- | --- | --- |
| holes | 300 | 14.2 | over 30 | over 30 | over 30 | 12.1 |
| holes | 600 | 26.9 | over 30 | over 30 | over 30 | 8.57 |
| holes | 900 | over 30 | over 30 | over 30 | over 30 | 6.89 |
| electrons | 300 | 3.75 | 6.53 | 10.4 | 5.82 | 3.70 |
| electrons | 600 | 7.00 | 12.2 | 17.2 | 10.6 | 4.01 |
| electrons | 900 | 10.8 | 19.2 | 23.3 | 16.0 | 3.95 |

### The undoped crystal

A band holds carriers as N = 2(m kT/2πħ²)^(3/2) levels at its edge would, with m the density-of-states mass above. Heat then excites nᵢ = √(N_c N_v) exp(−E_g/2kT) of each kind. The gap is 1.356 + 1.923 = 3.279 eV, with the correction from the dielectric-dependent hybrid of r²SCAN, and is kept at its value for atoms at rest. Hybrids differ in how much exact exchange they mix in, and so in the gap. In the calculation of this polymorph's optics, HSE06 widens it by 2.478 − 1.356 = 1.122 eV. That would multiply nᵢ at 300 K by exp((1.923 − 1.122) eV/2kT), which is about 5.3×10⁶, and shows how uncertain nᵢ is.

| T (K) | N_c (per cm³) | N_v (per cm³) | E_g/2kT | nᵢ (per cm³) | Fermi level above the valence top (eV) |
| --- | --- | --- | --- | --- | --- |
| 300 | 1.78×10²⁰ | 1.06×10²¹ | 63.42 | 1.24×10⁻⁷ | 1.663 |
| 600 | 5.69×10²⁰ | 1.78×10²¹ | 31.71 | 1.70×10⁷ | 1.669 |
| 900 | 1.02×10²¹ | 2.36×10²¹ | 21.14 | 1.02×10¹² | 1.672 |

### Limits

A mass's error bar is its largest change when a tenth of the k-points is left out of the fit. That covers the sampling alone, and not the functional or the model. Spin–orbit coupling is left out of S5, though heavy elements make up much of a band edge in the run that relaxed the cell, so that side's mass is uncertain. No Boltzmann mobility is given for holes. The holes' conductivity mass is over 3 electron masses, so they would go only about an atomic spacing between collisions, and band transport doesn't describe them. No Boltzmann mobility is given for electrons. The electrons' conductivity mass is over 3 electron masses, so they would go only about an atomic spacing between collisions, and band transport doesn't describe them. Whether the crystal can be doped is a question for its defects.

## Thermoelectric transport in Na2Cu4TeCl8 (S5)

The bands are VASP's, in r²SCAN, with a Hubbard U where the polymorph has one.

The values are those of state S5, which stands for the polymorph. The bands, and any rates of scattering, are those of the calculation of the carriers.

### From the bands alone

The Seebeck coefficient S is the mean entropy that a carrier takes with it, over its charge. It depends on how the time between collisions changes with energy, and not on its size, so with few carriers, all of one kind, the bands nearly settle it. Rigid bands are filled to each doping. Two simple models show how much it hangs on the scattering: one time for all carriers, and a rate in proportion to the density of states, as sound waves give. σ/τ is the conductivity for each second of that one time. A mean S is tr(σS)/tr σ, in which each direction counts by its conductivity, so off-diagonal terms can put it outside the three entries shown. The second model's rate can turn the sign of S, which is that model's doing and no prediction. Where heat excites about as many carriers as the doping gives, electrons and holes cancel in S, which then hangs on the gap and on the ratio of their times.

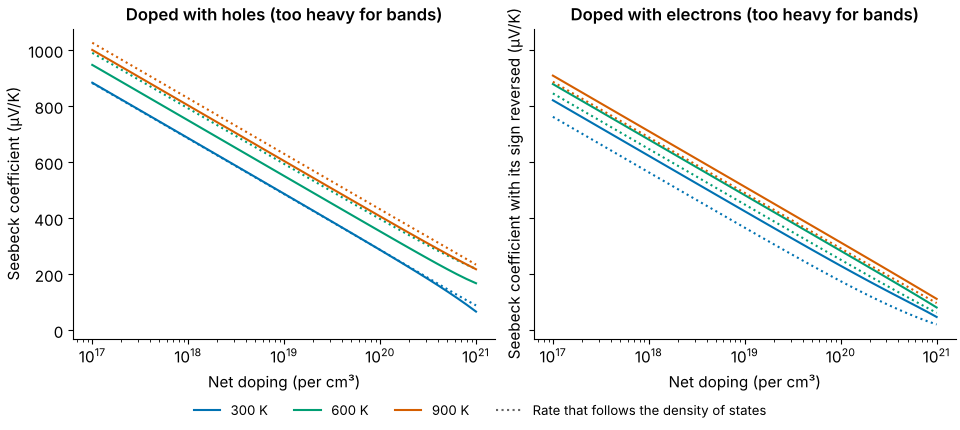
The Seebeck coefficient of Na2Cu4TeCl8 (S5) from its bands alone, for grains side by side. Solid lines give every carrier the same time between collisions, and dotted ones a rate of scattering in proportion to the density of states. Where the carriers are too heavy for bands, the values are only formal.

With holes, which are too heavy for band transport, so that these are formal values, BoltzTraP2's sums give the following, with S in μV/K:

| T (K) | Net doping per cm³ | Fermi level into the band (eV) | S xx | S yy | S zz | Mean S | Mean S in the second model | σ/τ (S/(m s)) |
| --- | --- | --- | --- | --- | --- | --- | --- | --- |
| 300 | 10¹⁷ | −0.239 | +889 | +876 | +1006 | +884 | +883 | 7.75×10¹³ |
| 300 | 3×10¹⁷ | −0.211 | +796 | +782 | +916 | +790 | +789 | 2.32×10¹⁴ |
| 300 | 10¹⁸ | −0.180 | +692 | +678 | +814 | +686 | +685 | 7.75×10¹⁴ |
| 300 | 3×10¹⁸ | −0.152 | +597 | +583 | +720 | +592 | +590 | 2.32×10¹⁵ |
| 300 | 10¹⁹ | −0.120 | +494 | +479 | +617 | +488 | +487 | 7.72×10¹⁵ |
| 300 | 3×10¹⁹ | −0.092 | +399 | +384 | +523 | +393 | +392 | 2.30×10¹⁶ |
| 300 | 10²⁰ | −0.060 | +294 | +279 | +421 | +287 | +288 | 7.47×10¹⁶ |
| 300 | 3×10²⁰ | −0.029 | +197 | +180 | +333 | +188 | +192 | 2.08×10¹⁷ |
| 300 | 10²¹ | +0.012 | +89 | +57 | +267 | +67 | +89 | 5.07×10¹⁷ |
| 600 | 10¹⁷ | −0.506 | +1016 | +920 | +1150 | +948 | +991 | 4.64×10¹³ |
| 600 | 3×10¹⁷ | −0.449 | +921 | +825 | +1056 | +853 | +896 | 1.39×10¹⁴ |
| 600 | 10¹⁸ | −0.387 | +818 | +722 | +953 | +750 | +793 | 4.64×10¹⁴ |
| 600 | 3×10¹⁸ | −0.330 | +723 | +627 | +859 | +655 | +698 | 1.39×10¹⁵ |
| 600 | 10¹⁹ | −0.268 | +619 | +523 | +755 | +551 | +594 | 4.63×10¹⁵ |
| 600 | 3×10¹⁹ | −0.211 | +525 | +428 | +660 | +457 | +500 | 1.38×10¹⁶ |
| 600 | 10²⁰ | −0.147 | +423 | +324 | +556 | +354 | +398 | 4.54×10¹⁶ |
| 600 | 3×10²⁰ | −0.087 | +332 | +227 | +459 | +261 | +307 | 1.30×10¹⁷ |
| 600 | 10²¹ | −0.010 | +244 | +119 | +345 | +168 | +220 | 3.76×10¹⁷ |
| 900 | 10¹⁷ | −0.781 | +1042 | +962 | +1117 | +1001 | +1027 | 4.14×10¹³ |
| 900 | 3×10¹⁷ | −0.696 | +947 | +867 | +1022 | +907 | +932 | 1.24×10¹⁴ |
| 900 | 10¹⁸ | −0.602 | +843 | +763 | +919 | +803 | +829 | 4.14×10¹⁴ |
| 900 | 3×10¹⁸ | −0.517 | +749 | +669 | +824 | +708 | +734 | 1.24×10¹⁵ |
| 900 | 10¹⁹ | −0.423 | +645 | +565 | +720 | +605 | +630 | 4.13×10¹⁵ |
| 900 | 3×10¹⁹ | −0.338 | +550 | +470 | +625 | +510 | +536 | 1.24×10¹⁶ |
| 900 | 10²⁰ | −0.243 | +447 | +367 | +520 | +407 | +432 | 4.10×10¹⁶ |
| 900 | 3×10²⁰ | −0.154 | +351 | +272 | +422 | +315 | +338 | 1.21×10¹⁷ |
| 900 | 10²¹ | −0.044 | +244 | +171 | +306 | +218 | +235 | 3.88×10¹⁷ |

With four different tenths of the k-points left out of the fit, the mean S at 300 K and 10¹⁹ holes per cm³ is +487.6, +487.7, +487.6 and +487.6.

With electrons, which are too heavy for band transport, so that these are formal values, BoltzTraP2's sums give the following, with S in μV/K:

| T (K) | Net doping per cm³ | Fermi level into the band (eV) | S xx | S yy | S zz | Mean S | Mean S in the second model | σ/τ (S/(m s)) |
| --- | --- | --- | --- | --- | --- | --- | --- | --- |
| 300 | 10¹⁷ | −0.194 | −828 | −821 | −814 | −822 | −763 | 4.84×10¹⁴ |
| 300 | 3×10¹⁷ | −0.165 | −733 | −726 | −720 | −727 | −668 | 1.45×10¹⁵ |
| 300 | 10¹⁸ | −0.134 | −629 | −623 | −616 | −623 | −564 | 4.84×10¹⁵ |
| 300 | 3×10¹⁸ | −0.105 | −535 | −528 | −521 | −529 | −470 | 1.45×10¹⁶ |
| 300 | 10¹⁹ | −0.074 | −431 | −424 | −419 | −425 | −367 | 4.81×10¹⁶ |
| 300 | 3×10¹⁹ | −0.045 | −337 | −330 | −326 | −332 | −274 | 1.42×10¹⁷ |
| 300 | 10²⁰ | −0.011 | −235 | −228 | −230 | −231 | −176 | 4.48×10¹⁷ |
| 300 | 3×10²⁰ | +0.025 | −144 | −135 | −157 | −142 | −94 | 1.17×10¹⁸ |
| 300 | 10²¹ | +0.079 | −40 | −30 | −92 | −48 | −21 | 2.59×10¹⁸ |
| 600 | 10¹⁷ | −0.447 | −876 | −870 | −903 | −879 | −846 | 2.66×10¹⁴ |
| 600 | 3×10¹⁷ | −0.390 | −781 | −775 | −809 | −785 | −752 | 7.98×10¹⁴ |
| 600 | 10¹⁸ | −0.328 | −678 | −672 | −705 | −681 | −648 | 2.66×10¹⁵ |
| 600 | 3×10¹⁸ | −0.271 | −583 | −577 | −610 | −587 | −553 | 7.97×10¹⁵ |
| 600 | 10¹⁹ | −0.209 | −479 | −473 | −507 | −483 | −449 | 2.65×10¹⁶ |
| 600 | 3×10¹⁹ | −0.151 | −384 | −378 | −412 | −388 | −355 | 7.87×10¹⁶ |
| 600 | 10²⁰ | −0.087 | −280 | −274 | −310 | −284 | −252 | 2.54×10¹⁷ |
| 600 | 3×10²⁰ | −0.025 | −183 | −177 | −218 | −189 | −160 | 6.98×10¹⁷ |
| 600 | 10²¹ | +0.058 | −71 | −67 | −117 | −82 | −63 | 1.72×10¹⁸ |
| 900 | 10¹⁷ | −0.716 | −907 | −896 | −931 | −910 | −888 | 1.77×10¹⁴ |
| 900 | 3×10¹⁷ | −0.631 | −812 | −801 | −837 | −815 | −793 | 5.30×10¹⁴ |
| 900 | 10¹⁸ | −0.537 | −708 | −698 | −733 | −711 | −689 | 1.76×10¹⁵ |
| 900 | 3×10¹⁸ | −0.452 | −614 | −603 | −638 | −617 | −595 | 5.29×10¹⁵ |
| 900 | 10¹⁹ | −0.359 | −510 | −499 | −534 | −513 | −491 | 1.76×10¹⁶ |
| 900 | 3×10¹⁹ | −0.273 | −415 | −404 | −440 | −418 | −396 | 5.24×10¹⁶ |
| 900 | 10²⁰ | −0.178 | −311 | −300 | −336 | −314 | −293 | 1.71×10¹⁷ |
| 900 | 3×10²⁰ | −0.087 | −215 | −203 | −241 | −219 | −199 | 4.79×10¹⁷ |
| 900 | 10²¹ | +0.026 | −110 | −94 | −134 | −113 | −98 | 1.27×10¹⁸ |

With four different tenths of the k-points left out of the fit, the mean S at 300 K and 10¹⁹ electrons per cm³ is −425.2, −427.1, −424.7 and −424.8.

### Limits

The error bar on a Seebeck coefficient from the bands alone is its largest change when a tenth of the k-points is left out of the fit. That covers the sampling alone, and not the functional or the model. Spin–orbit coupling is left out of S5, though heavy elements make up much of a band edge in the run that relaxed the cell, so that side's mass is uncertain. No power factor is given for holes. The holes' conductivity mass is over 3 electron masses, so they would go only about an atomic spacing between collisions, and band transport doesn't describe them. No power factor is given for electrons. The electrons' conductivity mass is over 3 electron masses, so they would go only about an atomic spacing between collisions, and band transport doesn't describe them. The holes are so heavy that they may hop, and the Seebeck coefficient of a band then doesn't apply. The electrons are so heavy that they may hop, and the Seebeck coefficient of a band then doesn't apply. The bands are taken as rigid, and as they are at 0 K. Whether the crystal can be doped so far, or survives these temperatures, isn't decided here.
